# Simulated properties of NaB4SbF16, polymorph S59

The nominal charges in NaB4SbF16 are Na +1, B +3, Sb +3 and F -1. A structure search gave the polymorphs and their orderings their names. “The learned potential” is the interatomic potential of that search. Our DFT code, like VASP, is a plane-wave DFT code. These logs supplement a report on the compound, whose other calculations supply the inputs that aren't derived here.

S59, an ordered state, as relaxed in r²SCAN+rVV10 with no U, in fractional coordinates:
P21; a 6.773, b 8.937, c 9.406, α 90.0, β 109.4, γ 90.0
Na 2a 0.202 0.478 0.035
B 2a 0.972 0.252 0.751
B 2a 0.347 0.431 0.555
B 2a 0.920 0.260 0.228
B 2a 0.339 0.065 0.096
Sb 2a 0.288 0.036 0.599
F 2a 0.390 0.288 0.628
F 2a 0.822 0.285 0.616
F 2a 0.207 0.663 0.872
F 2a 0.628 0.710 0.908
F 2a 0.459 0.967 0.060
F 2a 0.002 0.871 0.840
F 2a 0.895 0.192 0.856
F 2a 0.861 0.965 0.479
F 2a 0.600 0.919 0.579
F 2a 0.897 0.621 0.282
F 2a 0.775 0.336 0.302
F 2a 0.501 0.550 0.207
F 2a 0.477 0.537 0.647
F 2a 0.884 0.862 0.193
F 2a 0.073 0.193 0.345
F 2a 0.166 0.020 0.117
Na has 7 F at 2.23–2.63 Å (uncounted ones from 2.73); B has 3 or 4 F at 1.31–1.55 Å; Sb has 3 F at 1.91–2.12 Å.
By those neighbours, no two Na share an anion; no two B share an anion; no two Sb share an anion. All the bonds between cations and anions together form isolated groups and sheets.

A calculation below may use another cell or other axes, or relax the structure again.

## Charges and bonding of NaB4SbF16 in polymorph S59

It is one ordered structure, in space group P21.

Bader's analysis divides space at the surfaces across which the electron density has no gradient, so that each nucleus has a basin. The basins were found in the density of all electrons, rebuilt from the projector-augmented waves, with the weights of Yu and Trinkle in critic2. The smooth valence density was then added up in them, since a grid can't resolve the cusps at the nuclei.

The cell has 44 atoms, and these vectors in Å, which fix the axes x, y and z and all fractional coordinates: a₁ = (6.7733, 0.0025, -0.0431); a₂ = (-0.0022, 8.9371, 0.0015); a₃ = (-3.0636, -0.0031, 8.8933). The density is that of r²SCAN+rVV10 in VASP at 600 eV, on a 4×3×3 mesh of k-points, and is tabulated on a grid of 120×150×160 points.

```
       N       E                     dE             d eps       ncg     rms          rms(c)
DAV:   1    -0.336093556979E+03   -0.33609E+03   -0.94051E+00 13552   0.242E+01    0.296E+00
DAV:   2    -0.335922132837E+03    0.17142E+00   -0.76573E-01 13784   0.889E+00    0.123E+00
DAV:   3    -0.335921941290E+03    0.19155E-03   -0.20759E-01 13904   0.309E+00    0.713E-01
DAV:   4    -0.335922745928E+03   -0.80464E-03   -0.19663E-02 14136   0.136E+00    0.388E-01
DAV:   5    -0.335922754371E+03   -0.84435E-05   -0.48873E-03 13296   0.620E-01    0.107E-01
DAV:   6    -0.335922484664E+03    0.26971E-03   -0.11566E-03 14136   0.352E-01    0.342E-02
DAV:   7    -0.335922432624E+03    0.52041E-04   -0.10274E-04  9040   0.751E-02    0.184E-02
DAV:   8    -0.335922402468E+03    0.30156E-04   -0.21502E-05  5816   0.726E-02    0.104E-02
DAV:   9    -0.335922403914E+03   -0.14461E-05   -0.18624E-05  5408   0.637E-02
   1 F= -.33592240E+03 E0= -.33592240E+03  d E =-.819305E-29
```

This is critic2's table, with the atoms in order of atomic number. Volumes are in bohr³, each of 0.14818 Å³. The last column has the valence electrons in each basin, and the columns cp, ncp and mult, which label the sites, aren't used. Nor are Pop and Lap, the sums of the whole density and its Laplacian, which the cusps spoil.

```
* Integrated atomic properties
# Integrable properties 1 to 4
# Id   cp   ncp   Name  Z   mult     Volume            Pop             Lap          electrons
  1    1    1      B    5   --   6.93679074E+00  2.48037917E+00 -5.52525956E-03  4.88367460E-01
  2    2    2      B    5   --   6.91421895E+00  2.47717142E+00 -3.61939548E-03  4.86513316E-01
  3    3    2      B    5   --   6.91773325E+00  2.47725394E+00 -1.60748882E-02  4.86556265E-01
  4    4    1      B    5   --   6.93786404E+00  2.48029746E+00 -3.57725163E-03  4.88388575E-01
  5    5    3      B    5   --   6.86376555E+00  2.47822619E+00  4.72581738E-02  4.86482176E-01
  6    6    4      B    5   --   9.07300752E+00  2.50290455E+00  6.45972037E-02  5.13822932E-01
  7    7    4      B    5   --   9.07618123E+00  2.50311231E+00  6.27934987E-02  5.13837389E-01
  8    8    3      B    5   --   6.86188148E+00  2.47825920E+00  4.74558062E-02  4.86453940E-01
  9    9    5      F    9   --   9.59934277E+01  9.82241268E+00 -1.06812338E-01  7.83350359E+00
  10   10   6      F    9   --   1.07988604E+02  9.83062646E+00  1.29083051E-01  7.85022971E+00
  11   11   7      F    9   --   9.88917987E+01  9.80665621E+00 -1.21814048E-01  7.84262332E+00
  12   12   8      F    9   --   1.13716295E+02  9.79875391E+00 -1.25683136E-01  7.83250075E+00
  13   13   8      F    9   --   1.13717608E+02  9.80371334E+00 -1.15144479E-01  7.83254029E+00
  14   14   7      F    9   --   9.89019914E+01  9.80642106E+00 -1.33573035E-01  7.84259332E+00
  15   15   6      F    9   --   1.07979267E+02  9.83365396E+00  1.37515891E-01  7.85022577E+00
  16   16   5      F    9   --   9.60035268E+01  9.82359828E+00 -9.26728270E-02  7.83350107E+00
  17   17   9      F    9   --   1.11119981E+02  9.85365380E+00 -1.84468971E-01  7.82916972E+00
  18   18   10     F    9   --   1.00690823E+02  9.83114758E+00  8.84993580E-02  7.85306812E+00
  19   19   11     F    9   --   1.04771421E+02  9.84123494E+00  1.55758439E-01  7.84961577E+00
  20   20   12     F    9   --   9.70929913E+01  9.81863487E+00  4.53272910E-02  7.85199765E+00
  21   21   12     F    9   --   9.71377142E+01  9.82702478E+00  5.15037819E-02  7.85200364E+00
  22   22   11     F    9   --   1.04748677E+02  9.84428598E+00  1.63360577E-01  7.84961960E+00
  23   23   10     F    9   --   1.00711854E+02  9.83262516E+00  9.73751176E-02  7.85307541E+00
  24   24   9      F    9   --   1.11121297E+02  9.84916356E+00 -1.77037083E-01  7.82915867E+00
  25   25   13     F    9   --   1.02115180E+02  9.85897798E+00  3.19968513E-02  7.83765032E+00
  26   26   13     F    9   --   1.02092092E+02  9.84721874E+00  1.96755700E-02  7.83761330E+00
  27   27   14     F    9   --   8.63033276E+01  9.82375119E+00 -9.57680120E-02  7.80833834E+00
  28   28   15     F    9   --   9.21184495E+01  9.78724917E+00 -1.71389739E-01  7.80791631E+00
  29   29   16     F    9   --   1.04260935E+02  9.70260489E+00 -1.54122273E-01  7.70976212E+00
  30   30   16     F    9   --   1.04274686E+02  9.70669361E+00 -1.63783440E-01  7.70977865E+00
  31   31   15     F    9   --   9.21771404E+01  9.78752654E+00 -1.80791690E-01  7.80803733E+00
  32   32   14     F    9   --   8.63042267E+01  9.81876655E+00 -8.08796928E-02  7.80836754E+00
  33   33   17     F    9   --   1.06417254E+02  9.80732688E+00  1.17134384E-01  7.84591163E+00
  34   34   17     F    9   --   1.06335473E+02  9.81166190E+00  1.20444514E-01  7.84587857E+00
  35   35   18     F    9   --   9.63955631E+01  9.85441441E+00 -4.03195925E-02  7.84597733E+00
  36   36   19     F    9   --   9.95224916E+01  9.90082309E+00 -4.79698638E-02  7.85299513E+00
  37   37   20     F    9   --   9.79728546E+01  9.93198898E+00  6.55667976E-03  7.83749607E+00
  38   38   20     F    9   --   9.79901383E+01  9.91926650E+00  3.34093482E-03  7.83744998E+00
  39   39   19     F    9   --   9.95834621E+01  9.90088278E+00 -4.55856318E-02  7.85302229E+00
  40   40   18     F    9   --   9.64646071E+01  9.85475998E+00 -3.72523415E-02  7.84598610E+00
  41   41   21     Na   11  --   5.55619503E+01  9.99088451E+00  3.07042210E-01  6.07868343E+00
  42   42   21     Na   11  --   5.55509444E+01  9.99176765E+00  3.17673380E-01  6.07870232E+00
  43   43   22     Sb   51  --   1.11667879E+02  4.70555739E+01  5.70131965E-02  1.26572071E+01
  44   44   22     Sb   51  --   1.11695669E+02  4.70322752E+01  3.24590806E-02  1.26573736E+01
------------------------------------------------------------------------------------------------
  Sum                            3.62497304E+03  4.48485625E+02  1.56712837E-12  2.91999996E+02
```

critic2 took 8.7 s, reading the grids included, with 16 threads (AMD EPYC).

The basins hold 292.000 of the cell's 292 valence electrons, and fill 537.17 of its 537.17 Å³. An atom's charge is the valence count that the calculation gives it, less the electrons N in its basin. Its radius is that of a sphere of the basin's volume.

| Site | Atoms | Fractional position | Valence | N | Charge (e) | Volume (Å³) | Radius (Å) |
| --- | --- | --- | --- | --- | --- | --- | --- |
| Na | 2 | 0.452 0.478 0.285 | 7 | 6.079 | +0.921 | 8.23 | 1.25 |
| B1 | 2 | 0.222 0.252 0.001 | 3 | 0.488 | +2.512 | 1.03 | 0.63 |
| B2 | 2 | 0.597 0.431 0.805 | 3 | 0.487 | +2.513 | 1.02 | 0.63 |
| B3 | 2 | 0.170 0.260 0.478 | 3 | 0.486 | +2.514 | 1.02 | 0.62 |
| B4 | 2 | 0.589 0.065 0.346 | 3 | 0.514 | +2.486 | 1.34 | 0.68 |
| Sb | 2 | 0.538 0.036 0.849 | 15 | 12.657 | +2.343 | 16.55 | 1.58 |
| F1 | 2 | 0.640 0.288 0.878 | 7 | 7.833 | -0.833 | 14.23 | 1.50 |
| F2 | 2 | 0.073 0.285 0.866 | 7 | 7.850 | -0.850 | 16.00 | 1.56 |
| F3 | 2 | 0.457 0.663 0.122 | 7 | 7.843 | -0.843 | 14.66 | 1.52 |
| F4 | 2 | 0.878 0.710 0.158 | 7 | 7.832 | -0.832 | 16.85 | 1.59 |
| F5 | 2 | 0.709 0.967 0.310 | 7 | 7.829 | -0.829 | 16.47 | 1.58 |
| F6 | 2 | 0.252 0.871 0.090 | 7 | 7.853 | -0.853 | 14.92 | 1.53 |
| F7 | 2 | 0.146 0.192 0.106 | 7 | 7.850 | -0.850 | 15.52 | 1.55 |
| F8 | 2 | 0.111 0.965 0.729 | 7 | 7.852 | -0.852 | 14.39 | 1.51 |
| F9 | 2 | 0.850 0.919 0.829 | 7 | 7.838 | -0.838 | 15.13 | 1.53 |
| F10 | 2 | 0.148 0.621 0.532 | 7 | 7.808 | -0.808 | 12.79 | 1.45 |
| F11 | 2 | 0.025 0.336 0.552 | 7 | 7.808 | -0.808 | 13.65 | 1.48 |
| F12 | 2 | 0.752 0.550 0.457 | 7 | 7.710 | -0.710 | 15.45 | 1.55 |
| F13 | 2 | 0.727 0.537 0.897 | 7 | 7.846 | -0.846 | 15.76 | 1.56 |
| F14 | 2 | 0.134 0.862 0.443 | 7 | 7.846 | -0.846 | 14.29 | 1.51 |
| F15 | 2 | 0.323 0.193 0.595 | 7 | 7.853 | -0.853 | 14.75 | 1.52 |
| F16 | 2 | 0.416 0.020 0.367 | 7 | 7.837 | -0.837 | 14.52 | 1.51 |

For an error bar the charges were found again in r²SCAN with lighter settings: 500 eV, a 2×1×1 mesh, a grid of 96×128×144 points and no rVV10.

```
* Integrated atomic properties
# Integrable properties 1 to 4
# Id   cp   ncp   Name  Z   mult     Volume            Pop             Lap          electrons
  1    1    1      B    5   --   7.00251920E+00  2.48932763E+00  1.21884099E-02  4.94730476E-01
  2    2    2      B    5   --   6.94213527E+00  2.48780714E+00  1.07567465E-01  4.91034055E-01
  3    3    2      B    5   --   6.94628989E+00  2.48913901E+00  9.55820022E-02  4.91102290E-01
  4    4    1      B    5   --   7.00352899E+00  2.48943229E+00  3.36019271E-03  4.94752117E-01
  5    5    3      B    5   --   6.92016860E+00  2.48081485E+00  6.45693780E-02  4.92866472E-01
  6    6    4      B    5   --   9.04870331E+00  2.50535934E+00  8.55052553E-02  5.17814500E-01
  7    7    4      B    5   --   9.05152411E+00  2.50478869E+00  9.37102007E-02  5.17823130E-01
  8    8    3      B    5   --   6.91834059E+00  2.48105064E+00  6.10768905E-02  4.92840950E-01
  9    9    5      F    9   --   9.59888582E+01  9.79788093E+00 -3.23166622E-01  7.83341371E+00
  10   10   6      F    9   --   1.07967908E+02  9.82128938E+00  1.50570774E-01  7.84811296E+00
  11   11   7      F    9   --   9.87521489E+01  9.85774769E+00  1.02643894E-01  7.84029817E+00
  12   12   8      F    9   --   1.13825352E+02  9.84196404E+00  1.55102809E-01  7.83182199E+00
  13   13   8      F    9   --   1.13827445E+02  9.84432265E+00  1.42273117E-01  7.83185643E+00
  14   14   7      F    9   --   9.87593110E+01  9.85882388E+00  1.28867325E-01  7.84026617E+00
  15   15   6      F    9   --   1.07953120E+02  9.82313062E+00  1.51894224E-01  7.84808939E+00
  16   16   5      F    9   --   9.60052001E+01  9.79639431E+00 -3.17989620E-01  7.83341452E+00
  17   17   9      F    9   --   1.11358275E+02  9.83661609E+00 -4.06838894E-01  7.82811798E+00
  18   18   10     F    9   --   1.00825954E+02  9.81926332E+00  1.34556906E-01  7.85140838E+00
  19   19   11     F    9   --   1.04889485E+02  9.82302302E+00  3.59050545E-02  7.84812384E+00
  20   20   12     F    9   --   9.67182986E+01  9.79308859E+00 -8.28386361E-03  7.84780691E+00
  21   21   12     F    9   --   9.67580769E+01  9.78495652E+00  1.81072086E-02  7.84783835E+00
  22   22   11     F    9   --   1.04867169E+02  9.82043957E+00  5.11541320E-02  7.84813029E+00
  23   23   10     F    9   --   1.00845478E+02  9.82366050E+00  1.43564386E-01  7.85141515E+00
  24   24   9      F    9   --   1.11359756E+02  9.84344533E+00 -3.75660073E-01  7.82812534E+00
  25   25   13     F    9   --   1.02104892E+02  9.76243741E+00  1.13136359E-02  7.83806026E+00
  26   26   13     F    9   --   1.02073535E+02  9.75458502E+00 -2.01817084E-02  7.83801640E+00
  27   27   14     F    9   --   8.62024020E+01  9.74449866E+00 -2.54740722E-01  7.80858840E+00
  28   28   15     F    9   --   9.20022858E+01  9.79219828E+00 -6.08228404E-02  7.80842666E+00
  29   29   16     F    9   --   1.04082772E+02  9.68656930E+00 -5.37626734E-02  7.71045421E+00
  30   30   16     F    9   --   1.04098956E+02  9.69681796E+00 -6.82938872E-02  7.71054046E+00
  31   31   15     F    9   --   9.20568802E+01  9.79280712E+00 -5.15465257E-02  7.80853729E+00
  32   32   14     F    9   --   8.62047581E+01  9.74648340E+00 -2.40502187E-01  7.80858988E+00
  33   33   17     F    9   --   1.06741634E+02  9.89526990E+00  4.57022436E-01  7.84445290E+00
  34   34   17     F    9   --   1.06655539E+02  9.88846954E+00  4.13154880E-01  7.84441434E+00
  35   35   18     F    9   --   9.63547985E+01  9.84518147E+00  2.47440854E-01  7.84337797E+00
  36   36   19     F    9   --   9.96408696E+01  9.84025810E+00 -1.33531097E-01  7.85120885E+00
  37   37   20     F    9   --   9.76214316E+01  9.82865402E+00 -2.39773966E-01  7.83478800E+00
  38   38   20     F    9   --   9.76403617E+01  9.82456804E+00 -2.53867317E-01  7.83473818E+00
  39   39   19     F    9   --   9.97062551E+01  9.84074732E+00 -1.25798429E-01  7.85124508E+00
  40   40   18     F    9   --   9.64284066E+01  9.84669791E+00  2.29169685E-01  7.84339375E+00
  41   41   21     Na   11  --   5.56634974E+01  1.00606304E+01  2.10769924E-01  6.07942385E+00
  42   42   21     Na   11  --   5.56528882E+01  1.00670393E+01  2.19118980E-01  6.07944565E+00
  43   43   22     Sb   51  --   1.11738621E+02  4.65162095E+01 -2.64847440E-01  1.26554544E+01
  44   44   22     Sb   51  --   1.11767214E+02  4.65077923E+01 -3.26582154E-01  1.26556590E+01
------------------------------------------------------------------------------------------------
  Sum                            3.62497304E+03  4.47051681E+02 -7.86032350E-12  2.92000019E+02
```

critic2 took 4.8 s, reading the grids included, with 16 threads (Intel(R) Xeon(R) Processor).

Then they were found with those settings in the hybrid HSE06.

```
       N       E                     dE             d eps       ncg     rms          rms(c)
DAV:   1    -0.303631975840E+03   -0.30363E+03   -0.32682E+00   960   0.945E+00    0.988E-01
DAV:   2    -0.303660554111E+03   -0.28578E-01   -0.21778E-01  1260   0.258E+00    0.890E-01
DAV:   3    -0.303653821160E+03    0.67330E-02   -0.10960E-02  1230   0.563E-01    0.604E-01
DAV:   4    -0.303651260591E+03    0.25606E-02   -0.45668E-03  1020   0.366E-01    0.400E-01
DAV:   5    -0.303650466304E+03    0.79429E-03   -0.16465E-03   720   0.246E-01    0.281E-01
DAV:   6    -0.303650197991E+03    0.26831E-03   -0.97948E-04   750   0.186E-01    0.204E-01
DAV:   7    -0.303650109578E+03    0.88413E-04   -0.38202E-04   540   0.159E-01    0.154E-01
DAV:   8    -0.303650093543E+03    0.16036E-04   -0.29824E-04   540   0.170E-01    0.112E-01
DAV:   9    -0.303650112516E+03   -0.18973E-04   -0.28315E-04   540   0.136E-01    0.869E-02
DAV:  10    -0.303650134996E+03   -0.22480E-04   -0.17966E-04   540   0.160E-01    0.642E-02
DAV:  11    -0.303650160305E+03   -0.25309E-04   -0.17951E-04   540   0.119E-01    0.503E-02
DAV:  12    -0.303650177472E+03   -0.17168E-04   -0.10040E-04   540   0.125E-01    0.375E-02
DAV:  13    -0.303650191438E+03   -0.13965E-04   -0.88213E-05   540   0.105E-01    0.292E-02
DAV:  14    -0.303650201083E+03   -0.96458E-05   -0.61687E-05   540   0.100E-01
   1 F= -.30365020E+03 E0= -.30365020E+03  d E =-.278434E-16
```

```
* Integrated atomic properties
# Integrable properties 1 to 4
# Id   cp   ncp   Name  Z   mult     Volume            Pop             Lap          electrons
  1    1    1      B    5   --   7.19290145E+00  2.50536583E+00  1.07580085E-02  5.10622757E-01
  2    2    2      B    5   --   7.14282134E+00  2.50528980E+00  1.07439051E-01  5.08375744E-01
  3    3    2      B    5   --   7.14701466E+00  2.50662280E+00  9.76321822E-02  5.08444332E-01
  4    4    1      B    5   --   7.19398326E+00  2.50547122E+00  2.20084082E-03  5.10645635E-01
  5    5    3      B    5   --   7.11404690E+00  2.49726528E+00  6.11134069E-02  5.09175440E-01
  6    6    4      B    5   --   9.22420838E+00  2.51667453E+00  8.72553215E-02  5.28994263E-01
  7    7    4      B    5   --   9.22694352E+00  2.51609776E+00  9.59372296E-02  5.28996818E-01
  8    8    3      B    5   --   7.11232937E+00  2.49751399E+00  5.73373858E-02  5.09162275E-01
  9    9    5      F    9   --   9.60595653E+01  9.79835719E+00 -3.31258186E-01  7.83394500E+00
  10   10   6      F    9   --   1.08133897E+02  9.81961191E+00  1.50218420E-01  7.84657914E+00
  11   11   7      F    9   --   9.85846506E+01  9.85393378E+00  1.11722964E-01  7.83632384E+00
  12   12   8      F    9   --   1.13837249E+02  9.83808103E+00  1.63847572E-01  7.82786321E+00
  13   13   8      F    9   --   1.13838128E+02  9.84044127E+00  1.49494226E-01  7.82790023E+00
  14   14   7      F    9   --   9.85919109E+01  9.85500839E+00  1.37141958E-01  7.83629042E+00
  15   15   6      F    9   --   1.08123841E+02  9.82146513E+00  1.52358161E-01  7.84657184E+00
  16   16   5      F    9   --   9.60692223E+01  9.79686328E+00 -3.27121833E-01  7.83394179E+00
  17   17   9      F    9   --   1.11383062E+02  9.83267213E+00 -4.25394174E-01  7.82404000E+00
  18   18   10     F    9   --   1.00723762E+02  9.81526371E+00  1.31699049E-01  7.84733028E+00
  19   19   11     F    9   --   1.04852018E+02  9.81975510E+00  4.13741057E-02  7.84472723E+00
  20   20   12     F    9   --   9.67741794E+01  9.79089223E+00 -1.14147108E-02  7.84571784E+00
  21   21   12     F    9   --   9.68183646E+01  9.78276492E+00  1.33617058E-02  7.84575081E+00
  22   22   11     F    9   --   1.04827900E+02  9.81716231E+00  5.39611057E-02  7.84472824E+00
  23   23   10     F    9   --   1.00744136E+02  9.81966174E+00  1.42661929E-01  7.84734221E+00
  24   24   9      F    9   --   1.11384413E+02  9.83949727E+00 -3.94168253E-01  7.82404491E+00
  25   25   13     F    9   --   1.02305179E+02  9.76399991E+00 -2.08910012E-02  7.83970703E+00
  26   26   13     F    9   --   1.02275553E+02  9.75614220E+00 -5.36929217E-02  7.83965716E+00
  27   27   14     F    9   --   8.62254163E+01  9.74561978E+00 -2.52945464E-01  7.80972385E+00
  28   28   15     F    9   --   9.20043107E+01  9.79356367E+00 -5.46424545E-02  7.80981113E+00
  29   29   16     F    9   --   1.04129208E+02  9.69223322E+00 -6.02317315E-02  7.71605661E+00
  30   30   16     F    9   --   1.04145436E+02  9.70247485E+00 -7.58135029E-02  7.71613336E+00
  31   31   15     F    9   --   9.20631556E+01  9.79417433E+00 -4.49397282E-02  7.80992260E+00
  32   32   14     F    9   --   8.62287650E+01  9.74761716E+00 -2.40395897E-01  7.80973399E+00
  33   33   17     F    9   --   1.06830313E+02  9.89302175E+00  4.37528117E-01  7.84230205E+00
  34   34   17     F    9   --   1.06748079E+02  9.88622674E+00  4.04616106E-01  7.84226648E+00
  35   35   18     F    9   --   9.62067696E+01  9.84108426E+00  2.47990996E-01  7.83920720E+00
  36   36   19     F    9   --   9.97478773E+01  9.83914862E+00 -1.38955011E-01  7.85018905E+00
  37   37   20     F    9   --   9.75544550E+01  9.82451435E+00 -2.41597375E-01  7.83058961E+00
  38   38   20     F    9   --   9.75711949E+01  9.82043480E+00 -2.53681753E-01  7.83054263E+00
  39   39   19     F    9   --   9.98098491E+01  9.83963152E+00 -1.29650167E-01  7.85021836E+00
  40   40   18     F    9   --   9.62769572E+01  9.84259308E+00  2.30886252E-01  7.83921228E+00
  41   41   21     Na   11  --   5.57812761E+01  1.00601853E+01  2.28557491E-01  6.07892296E+00
  42   42   21     Na   11  --   5.57700749E+01  1.00665917E+01  2.38646830E-01  6.07894084E+00
  43   43   22     Sb   51  --   1.10582404E+02  4.64796273E+01 -2.24219202E-01  1.26195763E+01
  44   44   22     Sb   51  --   1.10616222E+02  4.64712204E+01 -2.74727048E-01  1.26197914E+01
------------------------------------------------------------------------------------------------
  Sum                            3.62497304E+03  4.47051838E+02 -1.35480516E-12  2.92000019E+02
```

The error bar is the root of the sum of the squares of the two changes in each element's mean. It covers the settings and the choice between these two functionals, and not the choice of how to divide space.

| Element | First run (e) | Lighter settings (e) | HSE06 (e) | ± |
| --- | --- | --- | --- | --- |
| Na | +0.921 | +0.921 | +0.921 | 0.001 |
| B | +2.506 | +2.501 | +2.486 | 0.016 |
| Sb | +2.343 | +2.344 | +2.380 | 0.036 |
| F | -0.831 | -0.829 | -0.828 | 0.002 |

Hirshfeld's rule divides space otherwise. It shares the density at each point among the atoms in proportion to their free, neutral densities, and usually gives smaller charges. Here it was applied to the smooth valence density of the first run.

```
* Integrated atomic properties
# Integrable properties 1 to 4
# Id   cp   ncp   Name  Z   mult     Volume            Pop             Lap          electrons
  1    1    1      B    5   --   8.51678232E+01  4.70077861E+00  7.03659048E+00  2.73161988E+00
  2    2    2      B    5   --   8.57338007E+01  4.71486692E+00  7.08767455E+00  2.74642648E+00
  3    3    2      B    5   --   8.57063757E+01  4.71484772E+00  7.08718351E+00  2.74634839E+00
  4    4    1      B    5   --   8.51375091E+01  4.70066856E+00  7.03730485E+00  2.73160553E+00
  5    5    3      B    5   --   8.47502986E+01  4.69906919E+00  7.07817244E+00  2.73018073E+00
  6    6    4      B    5   --   9.79241232E+01  4.60519789E+00  6.45693899E+00  2.64167275E+00
  7    7    4      B    5   --   9.79598783E+01  4.60525278E+00  6.45380346E+00  2.64153978E+00
  8    8    3      B    5   --   8.47721180E+01  4.69923389E+00  7.07838400E+00  2.73029363E+00
  9    9    5      F    9   --   6.60290507E+01  9.12255443E+00 -2.49688889E+00  7.12800423E+00
  10   10   6      F    9   --   7.45739350E+01  9.14820989E+00 -2.24589630E+00  7.16117221E+00
  11   11   7      F    9   --   6.90400447E+01  9.11788033E+00 -2.24746890E+00  7.14673858E+00
  12   12   8      F    9   --   7.60358676E+01  9.06702703E+00 -2.30919655E+00  7.09236787E+00
  13   13   8      F    9   --   7.60434898E+01  9.07202480E+00 -2.30952192E+00  7.09244433E+00
  14   14   7      F    9   --   6.90474166E+01  9.11764166E+00 -2.24732927E+00  7.14670797E+00
  15   15   6      F    9   --   7.45683427E+01  9.15125076E+00 -2.24627992E+00  7.16118361E+00
  16   16   5      F    9   --   6.60414988E+01  9.12388954E+00 -2.49598889E+00  7.12815928E+00
  17   17   9      F    9   --   7.63305447E+01  9.12471892E+00 -2.26972638E+00  7.09151771E+00
  18   18   10     F    9   --   6.86101424E+01  9.13789772E+00 -2.28502882E+00  7.15306105E+00
  19   19   11     F    9   --   7.10433064E+01  9.14212388E+00 -2.29324443E+00  7.14364274E+00
  20   20   12     F    9   --   6.79823667E+01  9.13323777E+00 -2.29694245E+00  7.15999383E+00
  21   21   12     F    9   --   6.80111139E+01  9.14162592E+00 -2.29786588E+00  7.15998743E+00
  22   22   11     F    9   --   7.10287112E+01  9.14516379E+00 -2.29369731E+00  7.14363789E+00
  23   23   10     F    9   --   6.86177334E+01  9.13932516E+00 -2.28528248E+00  7.15301765E+00
  24   24   9      F    9   --   7.63193113E+01  9.12016041E+00 -2.26936683E+00  7.09143114E+00
  25   25   13     F    9   --   6.89521818E+01  9.16037358E+00 -2.45482027E+00  7.13355801E+00
  26   26   13     F    9   --   6.89515941E+01  9.14862571E+00 -2.45383276E+00  7.13353090E+00
  27   27   14     F    9   --   5.87475212E+01  9.13020665E+00 -2.62195172E+00  7.10974404E+00
  28   28   15     F    9   --   6.36381610E+01  9.09721586E+00 -2.57408513E+00  7.11289283E+00
  29   29   16     F    9   --   7.27560370E+01  9.20399400E+00 -1.91199977E+00  7.20627087E+00
  30   30   16     F    9   --   7.27631967E+01  9.20809888E+00 -1.91221179E+00  7.20630148E+00
  31   31   15     F    9   --   6.36642265E+01  9.09743222E+00 -2.57412793E+00  7.11295289E+00
  32   32   14     F    9   --   5.87488666E+01  9.12507324E+00 -2.62207590E+00  7.10962175E+00
  33   33   17     F    9   --   7.29544077E+01  9.11860023E+00 -2.34121146E+00  7.15115357E+00
  34   34   17     F    9   --   7.29153554E+01  9.12282656E+00 -2.34218073E+00  7.15101366E+00
  35   35   18     F    9   --   6.86771392E+01  9.16764484E+00 -2.23168638E+00  7.15225426E+00
  36   36   19     F    9   --   6.89123592E+01  9.21165375E+00 -2.34681690E+00  7.15726922E+00
  37   37   20     F    9   --   6.72194399E+01  9.19600193E+00 -2.36062184E+00  7.09300584E+00
  38   38   20     F    9   --   6.72356204E+01  9.18330895E+00 -2.35900631E+00  7.09298761E+00
  39   39   19     F    9   --   6.89442354E+01  9.21174189E+00 -2.34667397E+00  7.15732297E+00
  40   40   18     F    9   --   6.87090244E+01  9.16798007E+00 -2.23177849E+00  7.15225148E+00
  41   41   21     Na   11  --   1.39661010E+02  1.06812399E+01  3.17927662E+00  6.76981065E+00
  42   42   21     Na   11  --   1.39638254E+02  1.06821707E+01  3.17946726E+00  6.76987704E+00
  43   43   22     Sb   51  --   2.07697428E+02  4.85751577E+01  6.45069672E+00  1.41877422E+01
  44   44   22     Sb   51  --   2.07712184E+02  4.85516310E+01  6.44931369E+00  1.41876798E+01
------------------------------------------------------------------------------------------------
  Sum                            3.62497304E+03  4.48485625E+02 -5.31343858E-11  2.91999996E+02
```

critic2 took 17.2 s, reading the grids included, with 16 threads (AMD EPYC).

| Element | Valence | Mean N | Hirshfeld charge (e) | Bader charge (e) |
| --- | --- | --- | --- | --- |
| Na | 7 | 6.770 | +0.230 | +0.921 |
| B | 3 | 2.712 | +0.288 | +2.506 |
| Sb | 15 | 14.188 | +0.812 | +2.343 |
| F | 7 | 7.137 | -0.137 | -0.831 |

The nominal charges are oxidation states that were assumed with the composition, and not calculated, so they need not be this structure's. Against them the mean Bader charges are Na +0.92 for +1 (92%), B +2.51 for +3 (84%), Sb +2.34 for +3 (78%) and F -0.83 for -1 (83%).

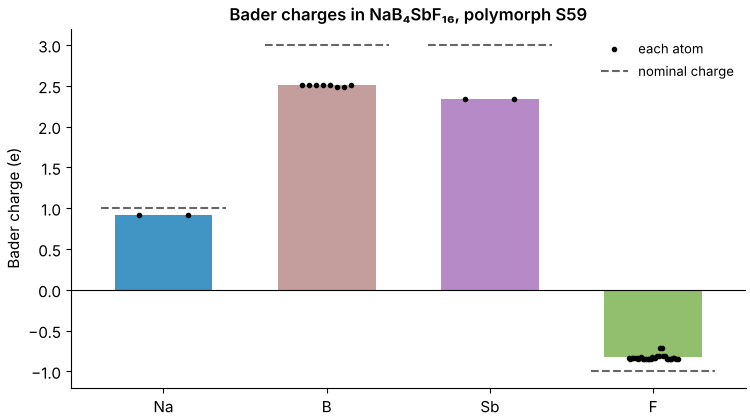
The Bader charge of each atom (dots) and each element's mean (bars), with the assumed nominal charges (dashed).

Neighbours are pairs with no third atom in the sphere that they span, and within 1.2 times either atom's nearest distance, with each distance scaled by the two covalent radii. A contact with under a fifth of the density of the densest one between the same elements is left out, as is one whose line dips twice. Along each pair's straight line the density of all electrons was interpolated, and its least value found. That lies close to the bond critical point of an unbent bond. It is low where closed shells touch, and higher where electrons are shared. Its place divides the distance into two radii.

| Pair | Distance (Å) | In the cell | Least density (e/Å³) | First radius (Å) | Second radius (Å) |
| --- | --- | --- | --- | --- | --- |
| B4–F5 | 1.310 | 2 | 1.500 | 0.45 | 0.86 |
| B4–F16 | 1.319 | 2 | 1.456 | 0.44 | 0.88 |
| B4–F4 | 1.319 | 2 | 1.456 | 0.45 | 0.87 |
| B3–F3 | 1.360 | 2 | 1.295 | 0.45 | 0.91 |
| B1–F14 | 1.364 | 2 | 1.286 | 0.45 | 0.91 |
| B1–F2 | 1.366 | 2 | 1.275 | 0.45 | 0.92 |
| B1–F7 | 1.367 | 2 | 1.272 | 0.45 | 0.92 |
| B2–F8 | 1.370 | 2 | 1.253 | 0.45 | 0.92 |
| B3–F15 | 1.372 | 2 | 1.248 | 0.45 | 0.92 |
| B3–F6 | 1.373 | 2 | 1.245 | 0.45 | 0.92 |
| B2–F13 | 1.387 | 2 | 1.197 | 0.46 | 0.93 |
| B2–F9 | 1.430 | 2 | 1.049 | 0.47 | 0.96 |
| B2–F1 | 1.433 | 2 | 1.024 | 0.47 | 0.96 |
| B3–F11 | 1.535 | 2 | 0.746 | 0.51 | 1.03 |
| B1–F10 | 1.552 | 2 | 0.704 | 0.50 | 1.06 |
| Sb–F12 | 1.910 | 2 | 0.898 | 0.97 | 0.94 |
| Sb–F10 | 2.086 | 2 | 0.553 | 1.06 | 1.02 |
| Sb–F11 | 2.120 | 2 | 0.517 | 1.08 | 1.04 |
| Sb–F1 | 2.345 | 1 | 0.312 | 1.22 | 1.13 |
| Sb–F1 | 2.346 | 1 | 0.311 | 1.22 | 1.13 |
| Na–F12 | 2.225 | 1 | 0.141 | 1.05 | 1.18 |
| Na–F12 | 2.226 | 1 | 0.141 | 1.05 | 1.18 |
| Na–F3 | 2.262 | 2 | 0.126 | 1.04 | 1.22 |
| Na–F14 | 2.275 | 2 | 0.126 | 1.05 | 1.23 |
| Na–F6 | 2.301 | 2 | 0.110 | 1.08 | 1.22 |
| Na–F7 | 2.369 | 2 | 0.091 | 1.09 | 1.28 |
| Na–F16 | 2.458 | 2 | 0.070 | 1.13 | 1.33 |
| Na–F4 | 2.631 | 1 | 0.042 | 1.21 | 1.42 |
| Na–F4 | 2.632 | 1 | 0.042 | 1.21 | 1.42 |

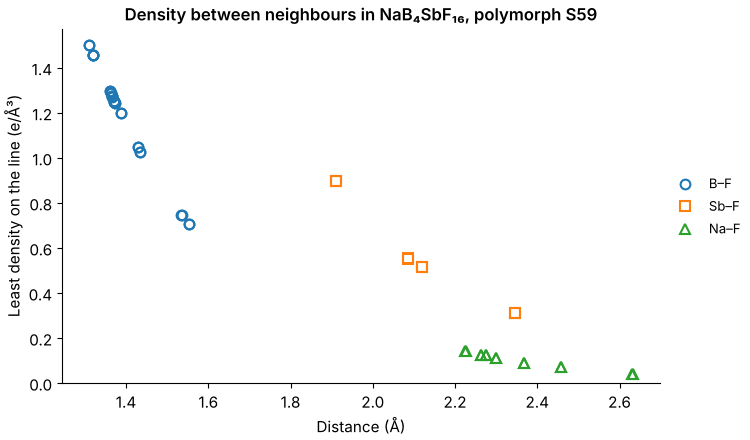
The least electron density on the straight line between each pair of neighbours, against their distance.

This is the density in e/Å³ along the densest contact of each pair of elements, against the share of the way from the first atom to the second.

| Share | B–F, 1.31 Å | Sb–F, 1.91 Å | Na–F, 2.23 Å |
| --- | --- | --- | --- |
| 0.15 | 13.9 | 39.9 | 12.6 |
| 0.20 | 4.99 | 26.1 | 5.41 |
| 0.25 | 2.31 | 14.8 | 2.25 |
| 0.30 | 1.59 | 7.2 | 0.947 |
| 0.35 | 1.51 | 3.41 | 0.417 |
| 0.40 | 1.68 | 1.77 | 0.209 |
| 0.45 | 1.97 | 1.11 | 0.144 |
| 0.50 | 2.39 | 0.905 | 0.156 |
| 0.55 | 2.96 | 0.942 | 0.232 |
| 0.60 | 3.75 | 1.21 | 0.394 |
| 0.65 | 4.84 | 1.71 | 0.713 |
| 0.70 | 6.29 | 2.58 | 1.33 |
| 0.75 | 8.13 | 4.03 | 2.5 |
| 0.80 | 10.3 | 6.3 | 4.65 |
| 0.85 | 15.2 | 9.4 | 8.14 |

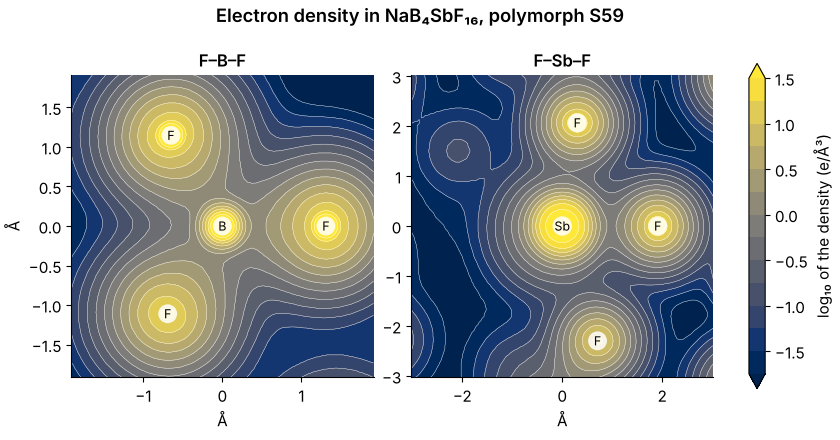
The density of all electrons in planes through F–B–F and F–Sb–F, with contours a quarter of a decade apart. Atoms within 0.35 Å of a plane are labelled.

The electron localisation function, ELF, is near 1 where electrons pair, 0.5 in a uniform gas, and near 0 between closed shells. It was found from the smooth valence orbitals on a grid of 42×54×56 points, so it is only qualitative near a nucleus, and means nothing inside the cores. These are its values along the same lines.

| Share | B–F | Sb–F | Na–F |
| --- | --- | --- | --- |
| 0.25 | 0.43 | 0.03 | 0.31 |
| 0.30 | 0.63 | 0.09 | 0.33 |
| 0.35 | 0.76 | 0.18 | 0.19 |
| 0.40 | 0.82 | 0.24 | 0.04 |
| 0.45 | 0.85 | 0.28 | 0.02 |
| 0.50 | 0.85 | 0.32 | 0.05 |
| 0.55 | 0.84 | 0.42 | 0.26 |
| 0.60 | 0.83 | 0.59 | 0.57 |
| 0.65 | 0.79 | 0.73 | 0.75 |
| 0.70 | 0.73 | 0.79 | 0.82 |
| 0.75 | 0.65 | 0.78 | 0.84 |

| Pair | Mean ELF where the density is least |
| --- | --- |
| B–F | 0.65 |
| Sb–F | 0.22 |
| Na–F | 0.01 |

Only the outer shell of B counts in this ELF, which raises it beside that element even where a bond is ionic. A high value there doesn't show covalent bonding.

Its maxima above 0.6 that lie over 0.45 Å from every nucleus mark bonding pairs, lone pairs, or the closed outer shell of an anion or a cation. One this close to a heavy atom can lie inside its core. In a void with almost no density the function is unreliable. Those over 0.5 Å beyond the nearest atom's covalent radius aren't listed. This is the highest beside each site.

| Nearest site | ELF | Fractional position | Distance (Å) | Next nearest | Its distance (Å) |
| --- | --- | --- | --- | --- | --- |
| F4 | 0.87 | 0.690 0.222 0.321 | 0.57 | B4 | 1.62 |
| F5 | 0.87 | 0.810 0.407 0.179 | 0.56 | B4 | 1.62 |
| F16 | 0.87 | 0.405 0.963 0.375 | 0.52 | B4 | 1.64 |
| F9 | 0.86 | 0.905 0.889 0.875 | 0.54 | B2 | 1.73 |
| F11 | 0.86 | 0.976 0.296 0.571 | 0.56 | B3 | 1.83 |
| F14 | 0.86 | 0.095 0.889 0.482 | 0.57 | B1 | 1.71 |
| F1 | 0.86 | 0.786 0.796 0.571 | 0.57 | B2 | 1.68 |
| F2 | 0.86 | 0.000 0.259 0.857 | 0.52 | B1 | 1.66 |
| F10 | 0.86 | 0.190 0.574 0.518 | 0.55 | B1 | 1.72 |
| F13 | 0.86 | 0.690 0.593 0.893 | 0.55 | B2 | 1.68 |
| F6 | 0.86 | 0.190 0.907 0.054 | 0.55 | B3 | 1.70 |
| F3 | 0.86 | 0.500 0.685 0.179 | 0.55 | B3 | 1.68 |
| F7 | 0.86 | 0.333 0.722 0.339 | 0.56 | B1 | 1.69 |
| F15 | 0.86 | 0.381 0.167 0.571 | 0.56 | B3 | 1.64 |
| F8 | 0.86 | 0.167 0.926 0.768 | 0.55 | B2 | 1.69 |
| F12 | 0.85 | 0.786 0.593 0.429 | 0.56 | Sb | 2.09 |
| B4 | 0.85 | 0.643 0.019 0.321 | 0.64 | F5 | 0.68 |
| B1 | 0.85 | 0.190 0.222 0.054 | 0.66 | F7 | 0.71 |
| B3 | 0.85 | 0.262 0.722 0.964 | 0.68 | F15 | 0.70 |
| B2 | 0.84 | 0.500 0.444 0.786 | 0.63 | F8 | 0.74 |
| Sb | 0.78 | 0.500 0.019 0.696 | 1.38 | F15 | 2.01 |

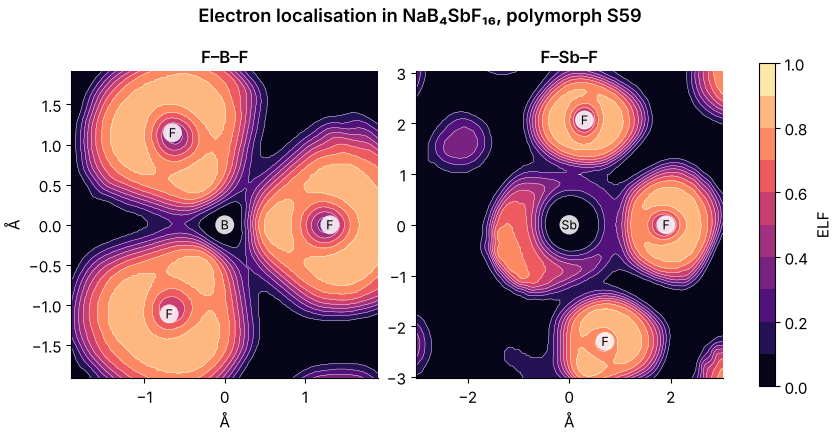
The electron localisation function of the valence electrons in planes through F–B–F and F–Sb–F. Atoms within 0.35 Å of a plane are labelled, and values inside their cores mean nothing. Any specks or ragged edges where the density is low are numerical noise.

VASP averages an electron's electrostatic energy in the smooth density over a small sphere round each nucleus. Between atoms of one element, a lower energy tends to bind the core electrons more tightly. It isn't a core level, which also feels exchange and correlation, and the true shape of the atom's own shells inside its sphere. So calculated core levels can split by more or less. These are VASP's values in eV, with the atoms in order of atomic number.

```
 average (electrostatic) potential at core
       1 -34.1901       2 -34.2182       3 -34.2188       4 -34.1903       5 -34.1329
       6 -34.8883       7 -34.8898       8 -34.1304       9-122.4566      10-121.8407
      11-121.6832      12-122.7751      13-122.7732      14-121.6843      15-121.8404
      16-122.4542      17-122.6451      18-121.8200      19-121.8000      20-121.8153
      21-121.8157      22-121.8003      23-121.8219      24-122.6478      25-122.3503
      26-122.3513      27-122.8444      28-122.7284      29-121.7068      30-121.7061
      31-122.7268      32-122.8464      33-121.9282      34-121.9295      35-121.7712
      36-121.8035      37-122.7740      38-122.7748      39-121.8024      40-121.7718
      41 -51.3263      42 -51.3251      43 -92.9070      44 -92.9077
```

| Site | Energy at the core (eV) | Below the element's mean (eV) | Madelung potential of the Bader charges (V) | Of the nominal charges (V) |
| --- | --- | --- | --- | --- |
| Na | -51.326 | 0.00 | -12.25 | -14.52 |
| B1 | -34.190 | -0.17 | -30.89 | -36.83 |
| B2 | -34.219 | -0.14 | -29.88 | -35.18 |
| B3 | -34.132 | -0.23 | -31.37 | -37.39 |
| B4 | -34.889 | +0.53 | -30.56 | -37.05 |
| Sb | -92.907 | 0.00 | -19.82 | -25.09 |
| F1 | -122.455 | +0.28 | +14.72 | +17.99 |
| F2 | -121.841 | -0.33 | +14.98 | +18.15 |
| F3 | -121.684 | -0.49 | +12.82 | +14.89 |
| F4 | -122.774 | +0.60 | +13.63 | +16.04 |
| F5 | -122.646 | +0.47 | +13.29 | +15.61 |
| F6 | -121.821 | -0.35 | +13.71 | +15.92 |
| F7 | -121.800 | -0.37 | +13.41 | +15.51 |
| F8 | -121.816 | -0.36 | +15.30 | +18.62 |
| F9 | -122.351 | +0.18 | +14.70 | +17.91 |
| F10 | -122.845 | +0.67 | +13.71 | +16.93 |
| F11 | -122.728 | +0.56 | +13.15 | +16.28 |
| F12 | -121.706 | -0.47 | +7.15 | +9.57 |
| F13 | -121.929 | -0.24 | +15.41 | +18.66 |
| F14 | -121.772 | -0.40 | +13.56 | +15.93 |
| F15 | -121.803 | -0.37 | +15.14 | +18.34 |
| F16 | -122.774 | +0.60 | +14.82 | +17.61 |

The Madelung potentials are Ewald sums over point charges at the other nuclei. A higher one binds electrons more tightly, but it leaves out the atom's own charge and the shapes of its neighbours, so it need not follow small shifts. Their energy, E = ½ Σ qV, is -12.47 eV per atom with the Bader charges and -18.02 with the nominal ones.

## Powder patterns and thermal motion of polymorph S59

DFT here is VASP in r²SCAN+rVV10.

The phonons here are calculated in the learned interatomic potential that was used for the structure search.

A powder pattern is how a laboratory would recognise the phase. The lines' places follow from the cell by Bragg's law, λ = 2d sin θ, and their strengths from the structure factor F = Σ f·exp(−2π² g·U·g)·exp(2πi g·r), summed over the atoms. Here g is the reciprocal vector of length 1/d, r an atom's place, U its tensor of mean square displacements, and f its scattering strength. For X-rays f starts at the atomic number and falls with sin θ/λ, and for neutrons it's a fixed length, which doesn't grow with the atomic number. Both come from standard tables for neutral, natural atoms. The wavelength is set to λ = 1.5406 Å (copper Kα₁) throughout.

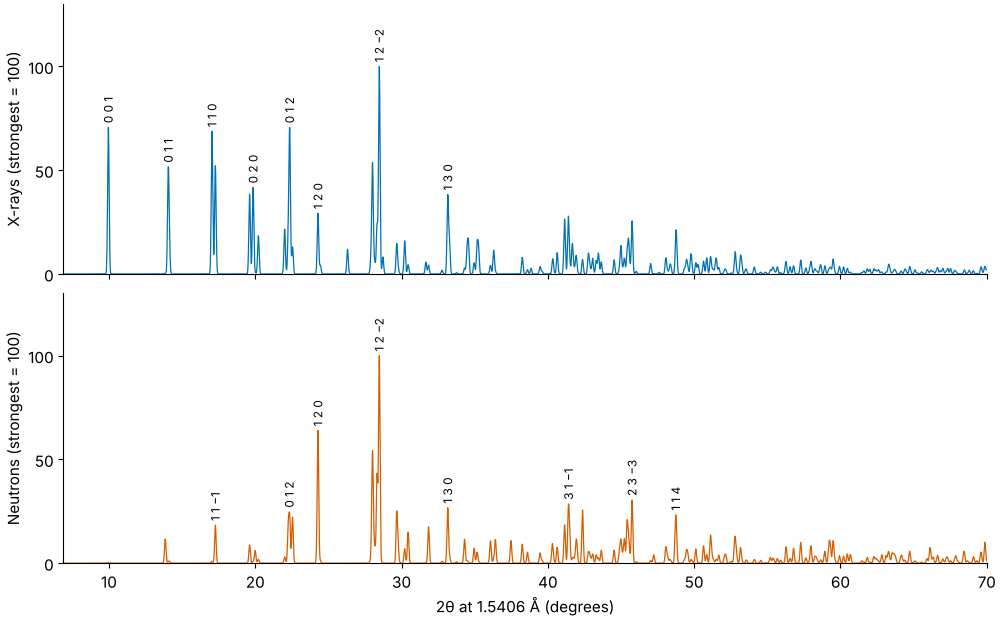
The calculated powder pattern of S59, for X-rays (top) and neutrons (bottom). Lines are given a full width of 0.12°, and some strong peaks are labelled, in the conventional cell of S59, by the reflection that adds the most at their top.

### Polymorph S59

DFT's static cell, in P2_1, has a = 6.773, b = 8.937 and c = 9.406 Å, with α = 90.0°, β = 109.4° and γ = 90.0°. No thermal expansion could be calculated for it, so that cell is used, and a warm sample's lines would shift.

#### Thermal motion

An atom of mass m has U = Σ E·e·e*/(m·ω²), averaged over the mesh's wave vectors and summed over the branches, where E is a mode's energy with its zero-point part and e the atom's part of its eigenvector. These come from the learned potential's harmonic phonons, on a mesh of 10×6×6. A finite mesh misses a little of the longest waves' motion. At 300 K the distinct sites have the following, in Å², with B = 8π²U for the mean.

| Element and Wyckoff letter | x | y | z | Least U | Middle | Greatest | Mean U | B |
| --- | --- | --- | --- | --- | --- | --- | --- | --- |
| B a | 0.9722 | 0.2516 | 0.7509 | 0.0213 | 0.0226 | 0.0301 | 0.0247 | 1.95 |
| B a | 0.3470 | 0.4306 | 0.5552 | 0.0186 | 0.0387 | 0.0579 | 0.0384 | 3.03 |
| B a | 0.9200 | 0.2605 | 0.2281 | 0.0195 | 0.0236 | 0.0316 | 0.0249 | 1.97 |
| B a | 0.3392 | 0.0648 | 0.0960 | 0.0295 | 0.0452 | 0.0526 | 0.0424 | 3.35 |
| F a | 0.3896 | 0.2878 | 0.6284 | 0.0262 | 0.0474 | 0.0997 | 0.0578 | 4.56 |
| F a | 0.8225 | 0.2848 | 0.6163 | 0.0280 | 0.0850 | 0.1456 | 0.0862 | 6.81 |
| F a | 0.2067 | 0.6628 | 0.8721 | 0.0218 | 0.0395 | 0.0817 | 0.0477 | 3.76 |
| F a | 0.6277 | 0.7100 | 0.9081 | 0.0391 | 0.0548 | 0.1124 | 0.0687 | 5.43 |
| F a | 0.4588 | 0.9667 | 0.0604 | 0.0319 | 0.0674 | 0.0756 | 0.0583 | 4.60 |
| F a | 0.0019 | 0.8710 | 0.8396 | 0.0228 | 0.0396 | 0.0775 | 0.0466 | 3.68 |
| F a | 0.8955 | 0.1918 | 0.8557 | 0.0197 | 0.0377 | 0.1426 | 0.0667 | 5.26 |
| F a | 0.8610 | 0.9646 | 0.4789 | 0.0503 | 0.0645 | 0.1023 | 0.0723 | 5.71 |
| F a | 0.6001 | 0.9189 | 0.5793 | 0.0267 | 0.0458 | 0.1126 | 0.0617 | 4.87 |
| F a | 0.8975 | 0.6214 | 0.2816 | 0.0184 | 0.0352 | 0.1447 | 0.0661 | 5.22 |
| F a | 0.7748 | 0.3360 | 0.3018 | 0.0208 | 0.0286 | 0.0677 | 0.0390 | 3.08 |
| F a | 0.5015 | 0.5496 | 0.2066 | 0.0202 | 0.0463 | 0.0707 | 0.0457 | 3.61 |
| F a | 0.4772 | 0.5373 | 0.6466 | 0.0261 | 0.0634 | 0.1120 | 0.0672 | 5.30 |
| F a | 0.8843 | 0.8623 | 0.1930 | 0.0224 | 0.0699 | 0.1077 | 0.0667 | 5.26 |
| F a | 0.0729 | 0.1931 | 0.3445 | 0.0219 | 0.0597 | 0.0883 | 0.0567 | 4.47 |
| F a | 0.1657 | 0.0199 | 0.1174 | 0.0275 | 0.0673 | 0.1174 | 0.0707 | 5.59 |
| Na a | 0.2024 | 0.4776 | 0.0351 | 0.0242 | 0.0279 | 0.0340 | 0.0287 | 2.26 |
| Sb a | 0.2882 | 0.0357 | 0.5994 | 0.0172 | 0.0218 | 0.0256 | 0.0216 | 1.70 |

| T (K) | Mean U of B | Mean U of F | Mean U of Na | Mean U of Sb |
| --- | --- | --- | --- | --- |
| 0 | 0.0045 | 0.0070 | 0.0053 | 0.0019 |
| 100 | 0.0122 | 0.0218 | 0.0110 | 0.0075 |
| 200 | 0.0223 | 0.0413 | 0.0196 | 0.0145 |
| 300 | 0.0326 | 0.0611 | 0.0287 | 0.0216 |
| 400 | 0.0430 | 0.0811 | 0.0379 | 0.0287 |
| 600 | 0.0638 | 0.1213 | 0.0565 | 0.0430 |
| 900 | 0.0953 | 0.1816 | 0.0845 | 0.0644 |

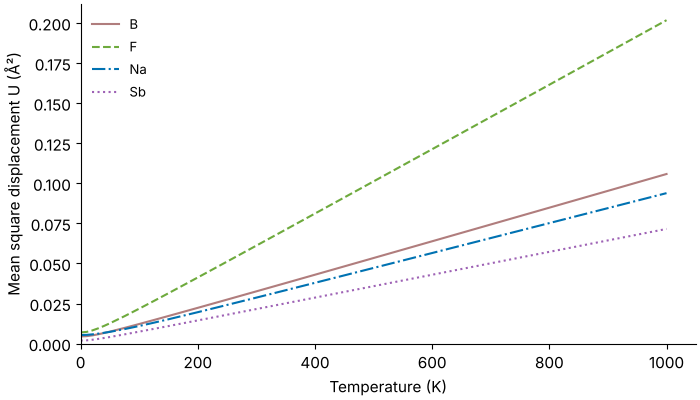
The harmonic mean square displacement along one direction in S59, averaged over directions and over each element's atoms. What remains at 0 K is zero-point motion.

#### The strongest X-ray line, worked through

For 0 0 1, d = 8.8736 Å, so 2θ = 9.96° and sin θ/λ = 0.0563 per Å. Each element's sum is over its atoms in the calculated cell of 44, and holds their phases and thermal factors.

| Element | f (electrons) | Sum, real part | Imaginary part |
| --- | --- | --- | --- |
| B | 4.66 | −0.002 | 0.051 |
| F | 8.77 | −0.004 | −0.070 |
| Na | 10.48 | 0.000 | 1.938 |
| Sb | 49.64 | 0.000 | −1.614 |

Adding f times each sum gives |F| = 60.2 electrons. The line's strength is |F|² times the number of equivalent reflections, 2, times the Lorentz and polarisation factor (1 + cos²2θ)/(sin²θ·cos θ) = 262.4. Neutrons have the same form without the factor 1 + cos²2θ.

#### Lines

From 2θ = 3.1° to 70°, 237 distinct reflections reach 1% of the strongest for X-rays or for neutrons. These are the 150 strongest. Reflections that overlap are listed apart.

| h k l | d (Å) | 2θ (°) | Equivalents | X-ray F (electrons) | X-ray strength (strongest = 100) | Neutron F (fm) | Neutron strength (strongest = 100) |
| --- | --- | --- | --- | --- | --- | --- | --- |
| 0 0 1 | 8.8736 | 9.96 | 2 | 60.2 | 100.0 | 2.1 | 0.4 |
| 1 0 0 | 6.3900 | 13.85 | 2 | 6.2 | 0.6 | 18.4 | 18.1 |
| 0 1 1 | 6.2967 | 14.05 | 4 | 49.6 | 67.6 | 3.1 | 1.0 |
| 1 0 −1 | 6.2634 | 14.13 | 2 | 33.1 | 14.9 | 4.7 | 1.1 |
| 1 1 0 | 5.1982 | 17.04 | 4 | 72.4 | 97.3 | 4.3 | 1.3 |
| 1 1 −1 | 5.1295 | 17.27 | 4 | 64.0 | 73.8 | 20.4 | 28.6 |
| 1 0 1 | 4.5226 | 19.61 | 2 | 88.5 | 54.4 | 22.7 | 13.8 |
| 0 2 0 | 4.4686 | 19.85 | 2 | 93.3 | 59.0 | 7.0 | 1.3 |
| 0 0 2 | 4.4368 | 20.00 | 2 | 10.1 | 0.7 | 19.1 | 9.5 |
| 1 0 −2 | 4.3899 | 20.21 | 2 | 63.2 | 26.1 | 10.8 | 2.9 |
| 1 1 1 | 4.0354 | 22.01 | 4 | 52.8 | 30.5 | 10.5 | 4.8 |
| 0 2 1 | 3.9910 | 22.26 | 4 | 47.7 | 24.3 | 25.5 | 27.5 |
| 0 1 2 | 3.9739 | 22.35 | 4 | 95.0 | 95.5 | 27.7 | 32.1 |
| 1 1 −2 | 3.9404 | 22.55 | 4 | 42.0 | 18.3 | 29.1 | 34.7 |
| 1 2 0 | 3.6621 | 24.28 | 4 | 68.1 | 41.3 | 53.0 | 100.0 |
| 1 2 −1 | 3.6379 | 24.45 | 4 | 25.7 | 5.8 | 7.0 | 1.7 |
| 2 0 −1 | 3.3852 | 26.31 | 2 | 66.7 | 16.8 | 1.8 | 0.0 |
| 2 0 0 | 3.1950 | 27.90 | 2 | 52.5 | 9.2 | 15.7 | 3.4 |
| 1 0 2 | 3.1832 | 28.01 | 2 | 138.9 | 63.5 | 71.3 | 68.9 |
| 1 2 1 | 3.1787 | 28.05 | 4 | 47.7 | 14.9 | 27.2 | 19.9 |
| 2 1 −1 | 3.1658 | 28.16 | 4 | 34.1 | 7.6 | 21.0 | 11.8 |
| 0 2 2 | 3.1484 | 28.32 | 4 | 71.5 | 32.9 | 49.8 | 65.8 |
| 1 2 −2 | 3.1318 | 28.48 | 4 | 123.0 | 96.1 | 59.5 | 93.0 |
| 2 0 −2 | 3.1317 | 28.48 | 2 | 119.2 | 45.2 | 69.2 | 62.9 |
| 1 0 −3 | 3.1055 | 28.72 | 2 | 61.0 | 11.6 | 3.4 | 0.2 |
| 2 1 0 | 3.0086 | 29.67 | 4 | 58.9 | 20.2 | 39.4 | 37.8 |
| 1 1 2 | 2.9987 | 29.77 | 4 | 24.7 | 3.5 | 20.8 | 10.4 |
| 2 1 −2 | 2.9556 | 30.21 | 4 | 61.8 | 21.4 | 20.4 | 9.7 |
| 1 1 −3 | 2.9336 | 30.45 | 4 | 33.8 | 6.3 | 31.8 | 23.3 |
| 0 3 1 | 2.8241 | 31.66 | 4 | 40.1 | 8.1 | 3.6 | 0.3 |
| 0 1 3 | 2.8080 | 31.84 | 4 | 35.0 | 6.1 | 35.9 | 27.4 |
| 1 3 0 | 2.7001 | 33.15 | 4 | 92.9 | 39.6 | 43.1 | 36.6 |
| 2 2 −1 | 2.6985 | 33.17 | 4 | 55.0 | 13.8 | 16.2 | 5.2 |
| 1 3 −1 | 2.6904 | 33.28 | 4 | 67.5 | 20.7 | 16.2 | 5.2 |
| 2 1 1 | 2.6119 | 34.30 | 4 | 30.5 | 4.0 | 31.3 | 18.1 |
| 2 2 0 | 2.5991 | 34.48 | 4 | 60.8 | 15.6 | 9.8 | 1.8 |
| 1 2 2 | 2.5926 | 34.57 | 4 | 68.5 | 19.6 | 4.8 | 0.4 |
| 2 2 −2 | 2.5647 | 34.96 | 4 | 43.0 | 7.6 | 25.1 | 11.2 |
| 1 2 −3 | 2.5503 | 35.16 | 4 | 69.0 | 19.2 | 21.4 | 8.1 |
| 2 1 −3 | 2.5435 | 35.26 | 4 | 66.0 | 17.5 | 6.8 | 0.8 |
| 1 3 1 | 2.4879 | 36.07 | 4 | 39.2 | 5.9 | 31.5 | 16.8 |
| 0 3 2 | 2.4732 | 36.29 | 4 | 65.2 | 16.0 | 13.9 | 3.2 |
| 1 3 −2 | 2.4652 | 36.42 | 4 | 13.9 | 0.7 | 30.6 | 15.5 |
| 1 0 3 | 2.3981 | 37.47 | 2 | 0.2 | 0.0 | 46.4 | 16.9 |
| 1 0 −4 | 2.3512 | 38.25 | 2 | 82.2 | 11.3 | 43.4 | 14.3 |
| 2 2 1 | 2.3304 | 38.60 | 4 | 30.0 | 3.0 | 23.6 | 8.3 |
| 1 1 3 | 2.3161 | 38.85 | 4 | 34.2 | 3.8 | 3.8 | 0.2 |
| 2 2 −3 | 2.2815 | 39.47 | 4 | 40.1 | 5.0 | 23.2 | 7.7 |
| 2 3 −1 | 2.2365 | 40.29 | 4 | 19.6 | 1.1 | 26.2 | 9.5 |
| 0 4 0 | 2.2343 | 40.33 | 2 | 78.8 | 9.2 | 30.3 | 6.3 |
| 0 0 4 | 2.2184 | 40.64 | 2 | 99.5 | 14.5 | 42.0 | 12.0 |
| 2 1 2 | 2.1922 | 41.14 | 4 | 113.2 | 36.5 | 46.3 | 28.5 |
| 3 1 −1 | 2.1794 | 41.40 | 4 | 108.9 | 33.4 | 44.6 | 26.2 |
| 2 3 0 | 2.1789 | 41.41 | 4 | 37.8 | 4.0 | 29.6 | 11.5 |
| 1 3 2 | 2.1751 | 41.48 | 4 | 53.1 | 7.9 | 40.3 | 21.3 |
| 0 4 1 | 2.1666 | 41.65 | 4 | 68.7 | 13.1 | 9.8 | 1.2 |
| 3 1 −2 | 2.1641 | 41.70 | 4 | 60.9 | 10.3 | 16.1 | 3.4 |
| 0 1 4 | 2.1530 | 41.93 | 4 | 64.6 | 11.4 | 32.1 | 13.2 |
| 1 3 −3 | 2.1499 | 41.99 | 4 | 28.4 | 2.2 | 25.6 | 8.4 |
| 2 1 −4 | 2.1317 | 42.37 | 4 | 60.7 | 9.8 | 55.2 | 38.5 |
| 1 2 3 | 2.1130 | 42.76 | 4 | 69.2 | 12.5 | 23.3 | 6.7 |
| 1 4 0 | 2.1091 | 42.84 | 4 | 46.0 | 5.5 | 21.2 | 5.6 |
| 0 3 3 | 2.0989 | 43.06 | 4 | 64.1 | 10.6 | 23.6 | 6.8 |
| 3 0 −3 | 2.0878 | 43.30 | 2 | 84.3 | 9.0 | 32.3 | 6.3 |
| 1 2 −4 | 2.0809 | 43.45 | 4 | 74.9 | 14.2 | 18.1 | 3.9 |
| 3 1 0 | 2.0720 | 43.65 | 4 | 57.3 | 8.2 | 28.6 | 9.8 |
| 3 1 −3 | 2.0331 | 44.53 | 4 | 63.4 | 9.6 | 29.2 | 9.8 |
| 2 2 2 | 2.0177 | 44.89 | 4 | 35.8 | 3.0 | 27.3 | 8.5 |
| 2 3 1 | 2.0132 | 44.99 | 4 | 90.1 | 19.0 | 38.6 | 17.0 |
| 3 2 −1 | 2.0077 | 45.12 | 4 | 36.1 | 3.0 | 23.7 | 6.4 |
| 1 4 1 | 2.0032 | 45.23 | 4 | 67.2 | 10.4 | 39.6 | 17.7 |
| 3 2 −2 | 1.9957 | 45.41 | 4 | 56.8 | 7.4 | 32.8 | 12.0 |
| 0 4 2 | 1.9955 | 45.41 | 4 | 52.2 | 6.2 | 40.0 | 17.9 |
| 1 4 −2 | 1.9913 | 45.51 | 4 | 98.5 | 22.1 | 40.5 | 18.3 |
| 0 2 4 | 1.9870 | 45.62 | 4 | 40.5 | 3.7 | 18.3 | 3.7 |
| 2 3 −3 | 1.9814 | 45.75 | 4 | 126.7 | 36.1 | 65.5 | 47.4 |
| 3 0 1 | 1.9309 | 47.02 | 2 | 82.2 | 7.1 | 19.7 | 2.1 |
| 3 2 0 | 1.9228 | 47.23 | 4 | 10.8 | 0.2 | 24.5 | 6.3 |
| 3 2 −3 | 1.8916 | 48.06 | 4 | 73.6 | 10.9 | 34.3 | 12.0 |
| 3 1 1 | 1.8874 | 48.18 | 4 | 34.2 | 2.3 | 23.7 | 5.7 |
| 2 0 3 | 1.8816 | 48.33 | 2 | 66.8 | 4.4 | 22.4 | 2.5 |
| 3 0 −4 | 1.8791 | 48.40 | 2 | 62.3 | 3.8 | 5.6 | 0.2 |
| 1 3 3 | 1.8680 | 48.71 | 4 | 21.7 | 0.9 | 36.1 | 12.9 |
| 1 1 4 | 1.8666 | 48.75 | 4 | 99.9 | 19.4 | 46.9 | 21.8 |
| 2 4 −1 | 1.8648 | 48.80 | 4 | 84.1 | 13.7 | 28.0 | 7.8 |
| 1 3 −4 | 1.8457 | 49.33 | 4 | 43.9 | 3.6 | 16.8 | 2.7 |
| 2 1 3 | 1.8412 | 49.46 | 4 | 67.3 | 8.5 | 27.6 | 7.4 |
| 1 1 −5 | 1.8381 | 49.55 | 4 | 49.6 | 4.6 | 24.5 | 5.8 |
| 2 4 0 | 1.8311 | 49.76 | 4 | 54.7 | 5.6 | 8.2 | 0.6 |
| 2 0 −5 | 1.8304 | 49.77 | 2 | 68.3 | 4.3 | 14.7 | 1.0 |
| 1 4 2 | 1.8288 | 49.82 | 4 | 58.5 | 6.3 | 12.7 | 1.5 |
| 2 4 −2 | 1.8189 | 50.11 | 4 | 64.6 | 7.6 | 33.5 | 10.7 |
| 1 4 −3 | 1.8138 | 50.26 | 4 | 59.5 | 6.4 | 3.7 | 0.1 |
| 2 3 2 | 1.8012 | 50.64 | 4 | 69.9 | 8.7 | 37.4 | 13.0 |
| 3 3 −1 | 1.7941 | 50.85 | 4 | 68.1 | 8.2 | 25.5 | 6.0 |
| 3 3 −2 | 1.7855 | 51.11 | 4 | 79.8 | 11.1 | 46.4 | 19.7 |
| 0 4 3 | 1.7828 | 51.20 | 4 | 40.7 | 2.9 | 24.3 | 5.4 |
| 0 0 5 | 1.7747 | 51.45 | 2 | 69.5 | 4.2 | 12.2 | 0.7 |
| 3 2 1 | 1.7725 | 51.52 | 4 | 71.7 | 8.8 | 17.0 | 2.6 |
| 2 3 −4 | 1.7672 | 51.68 | 4 | 50.5 | 4.3 | 25.9 | 6.0 |
| 1 2 4 | 1.7553 | 52.06 | 4 | 36.5 | 2.2 | 22.8 | 4.6 |
| 0 5 1 | 1.7522 | 52.16 | 4 | 42.0 | 2.9 | 25.9 | 5.9 |
| 2 2 3 | 1.7341 | 52.74 | 4 | 33.9 | 1.9 | 30.7 | 8.2 |
| 3 2 −4 | 1.7322 | 52.81 | 4 | 81.5 | 10.8 | 36.3 | 11.5 |
| 2 4 1 | 1.7294 | 52.90 | 4 | 28.0 | 1.3 | 22.2 | 4.3 |
| 1 5 0 | 1.7214 | 53.17 | 4 | 83.4 | 11.1 | 36.2 | 11.3 |
| 1 5 −1 | 1.7189 | 53.25 | 4 | 60.0 | 5.7 | 15.2 | 2.0 |
| 2 2 −5 | 1.6939 | 54.10 | 4 | 50.7 | 3.9 | 16.0 | 2.1 |
| 0 5 2 | 1.6579 | 55.37 | 4 | 53.4 | 4.2 | 20.0 | 3.2 |
| 0 2 5 | 1.6494 | 55.68 | 4 | 58.2 | 4.9 | 20.9 | 3.5 |
| 3 1 −5 | 1.6332 | 56.28 | 4 | 70.4 | 7.0 | 38.8 | 11.8 |
| 4 1 −3 | 1.6259 | 56.56 | 4 | 59.7 | 4.9 | 21.4 | 3.6 |
| 1 4 −4 | 1.6197 | 56.79 | 4 | 60.7 | 5.1 | 36.0 | 10.0 |
| 1 3 4 | 1.6071 | 57.28 | 4 | 84.0 | 9.5 | 45.1 | 15.6 |
| 3 2 2 | 1.5982 | 57.63 | 4 | 53.6 | 3.8 | 19.5 | 2.9 |
| 3 3 −4 | 1.5894 | 57.98 | 4 | 41.1 | 2.2 | 35.8 | 9.6 |
| 1 3 −5 | 1.5888 | 58.00 | 4 | 62.0 | 5.0 | 13.3 | 1.3 |
| 4 2 −2 | 1.5829 | 58.24 | 4 | 49.1 | 3.1 | 23.5 | 4.1 |
| 4 1 0 | 1.5726 | 58.66 | 4 | 59.9 | 4.6 | 17.3 | 2.2 |
| 4 2 −1 | 1.5659 | 58.93 | 4 | 57.2 | 4.1 | 12.7 | 1.2 |
| 2 5 0 | 1.5600 | 59.18 | 4 | 35.2 | 1.5 | 25.7 | 4.8 |
| 1 0 −6 | 1.5589 | 59.22 | 2 | 18.4 | 0.2 | 31.9 | 3.7 |
| 1 5 2 | 1.5585 | 59.24 | 4 | 28.2 | 1.0 | 30.2 | 6.6 |
| 3 2 −5 | 1.5571 | 59.30 | 4 | 43.4 | 2.4 | 34.9 | 8.8 |
| 2 0 −6 | 1.5528 | 59.48 | 2 | 75.6 | 3.5 | 19.6 | 1.4 |
| 2 5 −2 | 1.5525 | 59.50 | 4 | 69.3 | 6.0 | 44.9 | 14.5 |
| 4 1 −4 | 1.5424 | 59.92 | 4 | 61.4 | 4.6 | 26.0 | 4.8 |
| 1 1 −6 | 1.5358 | 60.21 | 4 | 62.8 | 4.8 | 27.1 | 5.2 |
| 2 1 −6 | 1.5299 | 60.46 | 4 | 31.0 | 1.2 | 25.4 | 4.5 |
| 0 3 5 | 1.5246 | 60.69 | 4 | 14.5 | 0.2 | 24.5 | 4.2 |
| 2 2 4 | 1.4993 | 61.83 | 4 | 55.6 | 3.5 | 25.3 | 4.4 |
| 1 2 5 | 1.4898 | 62.27 | 4 | 30.8 | 1.1 | 23.0 | 3.6 |
| 4 2 −4 | 1.4778 | 62.83 | 4 | 24.6 | 0.7 | 28.9 | 5.6 |
| 0 6 1 | 1.4690 | 63.25 | 4 | 29.7 | 1.0 | 25.6 | 4.3 |
| 4 1 1 | 1.4683 | 63.29 | 4 | 64.6 | 4.5 | 25.3 | 4.2 |
| 3 0 −6 | 1.4633 | 63.53 | 2 | 36.9 | 0.7 | 47.3 | 7.3 |
| 3 4 1 | 1.4610 | 63.64 | 4 | 42.1 | 1.9 | 30.3 | 6.0 |
| 0 1 6 | 1.4591 | 63.73 | 4 | 45.4 | 2.2 | 23.1 | 3.5 |
| 2 4 3 | 1.4392 | 64.72 | 4 | 59.5 | 3.6 | 34.5 | 7.6 |
| 4 2 1 | 1.4122 | 66.11 | 4 | 28.0 | 0.8 | 38.8 | 9.3 |
| 1 6 −2 | 1.4106 | 66.20 | 4 | 49.3 | 2.4 | 23.7 | 3.5 |
| 4 3 0 | 1.4079 | 66.34 | 4 | 44.1 | 1.9 | 26.9 | 4.5 |
| 2 5 2 | 1.4023 | 66.64 | 4 | 63.9 | 3.9 | 30.7 | 5.8 |
| 0 4 5 | 1.3896 | 67.33 | 4 | 62.6 | 3.7 | 21.4 | 2.8 |
| 4 2 −5 | 1.3796 | 67.88 | 4 | 41.1 | 1.6 | 30.1 | 5.4 |
| 2 0 5 | 1.3704 | 68.40 | 2 | 18.7 | 0.2 | 37.2 | 4.1 |
| 3 5 0 | 1.3693 | 68.47 | 4 | 53.7 | 2.6 | 34.2 | 6.9 |
| 2 6 0 | 1.3501 | 69.58 | 4 | 36.8 | 1.2 | 30.4 | 5.3 |
| 2 6 −2 | 1.3452 | 69.87 | 4 | 39.6 | 1.4 | 31.0 | 5.5 |
| 3 3 3 | 1.3451 | 69.87 | 4 | 61.6 | 3.3 | 42.0 | 10.1 |

### Limits

As a test, six supercells were drawn from the harmonic phonons' own distribution of displacements, with zero-point motion. This is the rms force that the harmonic constants miss in them, as a share of the whole, at the first of 100, 300 and 600 K where it passes 40%. The test's supercell is smaller than the phonons', and has harmonic constants of its own. A large share need not shift an element's mean frequency much.

| T (K) | All atoms of S59 | B | F | Na | Sb |
| --- | --- | --- | --- | --- | --- |
| 100 | 34% | 26% | 41% | 36% | 30% |
| 300 | 68% | 40% | 77% | 56% | 58% |

Texture, absorption, anomalous scattering and diffuse scattering are left out. No thermal expansion could be calculated for S59, so its cell is the static one, and a warm sample's lines would shift. Neutrons are strongly absorbed by natural B, and that absorption is left out. With the force constants interpolated between the supercell's own wave vectors, S59 has imaginary modes down to 0.52i THz, which are left out of any sum that meets them. At q = (1/2, 0, 0) in the conventional cell's reciprocal axes, interpolation gives 0.52i THz, and a supercell that holds that wave vector gives 0.51i THz. So the structure may distort when cold, and values that hang on the lowest modes are unsure. In S59 68% of the rms force at 300 K isn't harmonic, so its values at that temperature and above are rough. For F in S59 41% of the rms force isn't harmonic at 100 K, so that element's motion is rough from there. No separate long-range electric term is added to the phonons, so the splitting of longitudinal from transverse optical modes is missing at Γ and rough near it.

## Local structure and the atoms' vibrations of polymorph S59

The phonons here are calculated in the learned interatomic potential that was used for the structure search.

Total scattering and X-ray absorption fine structure see distances between atoms, blurred by vibration. Neighbours tend to move together, so the blur is less than their separate motions would give. For two atoms joined by the unit vector d, the mean square relative displacement is σ² = d·U₁·d + d·U₂·d − 2⟨(d·u₁)(d·u₂)⟩, where U is an atom's own mean square displacement and the last term is summed over all the phonons with their phases.

### Polymorph S59

The phonons are the learned potential's, from a supercell of 3168 atoms and a mesh of 10×6×6 wave vectors. Distances are those of its static structure, with no thermal expansion.

#### Near contacts

Each row is a set of contacts that symmetry makes equal, in the first shell of its two elements. Two elements are listed if their shortest distance is within 1.25 times the larger of their nearest-neighbour distances. A shell ends at the widest gap in their distances that begins within 1.35 times the shortest. σ² is in Å². The last column is the share of the two atoms' separate motion at 300 K that their moving together removes.

| Pair | Length (Å) | In the primitive cell | σ² at 20 K | σ² at 100 K | σ² at 200 K | σ² at 300 K | σ² at 450 K | σ² at 600 K | Correlation |
| --- | --- | --- | --- | --- | --- | --- | --- | --- | --- |
| B–F | 1.309 | 2 | 0.0018 | 0.0018 | 0.0018 | 0.0019 | 0.0019 | 0.0021 | 98% |
| B–F | 1.311 | 2 | 0.0018 | 0.0018 | 0.0018 | 0.0019 | 0.0019 | 0.0021 | 98% |
| B–F | 1.313 | 2 | 0.0018 | 0.0018 | 0.0018 | 0.0019 | 0.0019 | 0.0021 | 97% |
| B–F | 1.358 | 2 | 0.0021 | 0.0021 | 0.0022 | 0.0022 | 0.0023 | 0.0026 | 96% |
| B–F | 1.359 | 2 | 0.0021 | 0.0022 | 0.0022 | 0.0022 | 0.0024 | 0.0026 | 95% |
| B–F | 1.362 | 2 | 0.0022 | 0.0022 | 0.0022 | 0.0023 | 0.0024 | 0.0027 | 96% |
| B–F | 1.362 | 2 | 0.0022 | 0.0022 | 0.0022 | 0.0022 | 0.0024 | 0.0026 | 96% |
| B–F | 1.363 | 2 | 0.0022 | 0.0022 | 0.0022 | 0.0023 | 0.0025 | 0.0027 | 95% |
| B–F | 1.366 | 2 | 0.0022 | 0.0022 | 0.0022 | 0.0023 | 0.0024 | 0.0027 | 95% |
| B–F | 1.368 | 2 | 0.0022 | 0.0022 | 0.0023 | 0.0024 | 0.0026 | 0.0028 | 98% |
| B–F | 1.379 | 2 | 0.0023 | 0.0023 | 0.0024 | 0.0024 | 0.0026 | 0.0029 | 96% |
| B–F | 1.424 | 2 | 0.0027 | 0.0028 | 0.0030 | 0.0032 | 0.0037 | 0.0043 | 96% |
| B–F | 1.426 | 2 | 0.0028 | 0.0029 | 0.0031 | 0.0033 | 0.0038 | 0.0045 | 95% |
| B–F | 1.527 | 2 | 0.0041 | 0.0044 | 0.0048 | 0.0056 | 0.0070 | 0.0087 | 89% |
| B–F | 1.533 | 2 | 0.0042 | 0.0043 | 0.0047 | 0.0054 | 0.0068 | 0.0084 | 88% |
| Na–F | 2.268 | 2 | 0.0063 | 0.0076 | 0.0113 | 0.0156 | 0.0224 | 0.0293 | 68% |
| Na–F | 2.284 | 2 | 0.0062 | 0.0079 | 0.0120 | 0.0166 | 0.0239 | 0.0314 | 71% |
| Na–F | 2.287 | 2 | 0.0066 | 0.0086 | 0.0131 | 0.0183 | 0.0265 | 0.0348 | 72% |
| Na–F | 2.293 | 2 | 0.0065 | 0.0083 | 0.0126 | 0.0176 | 0.0254 | 0.0334 | 63% |
| Na–F | 2.340 | 2 | 0.0077 | 0.0107 | 0.0173 | 0.0246 | 0.0359 | 0.0474 | 59% |
| Na–F | 2.554 | 2 | 0.0102 | 0.0183 | 0.0322 | 0.0469 | 0.0694 | 0.0920 | 26% |
| Na–F | 2.589 | 2 | 0.0109 | 0.0202 | 0.0359 | 0.0525 | 0.0777 | 0.1031 | 20% |
| Na–F | 2.776 | 2 | 0.0129 | 0.0265 | 0.0484 | 0.0712 | 0.1059 | 0.1407 | 1% |
| Sb–F | 1.888 | 2 | 0.0016 | 0.0016 | 0.0017 | 0.0019 | 0.0022 | 0.0027 | 96% |
| Sb–F | 2.080 | 2 | 0.0028 | 0.0032 | 0.0042 | 0.0055 | 0.0076 | 0.0098 | 88% |
| Sb–F | 2.093 | 2 | 0.0029 | 0.0034 | 0.0046 | 0.0060 | 0.0085 | 0.0110 | 86% |
| Sb–F | 2.352 | 2 | 0.0046 | 0.0073 | 0.0122 | 0.0175 | 0.0257 | 0.0340 | 69% |
| Sb–F | 2.392 | 2 | 0.0049 | 0.0071 | 0.0116 | 0.0166 | 0.0242 | 0.0320 | 66% |

Where a shell is narrow, a measurement sees its thermal σ² and the static variance of its lengths added together. By kind, and split at any gap of over 0.2 Å, these are:

| Pair | Contacts in the primitive cell | Mean length (Å) | Static variance (Å²) | Thermal σ² at 20 K (Å²) | At 300 K | Range of lengths (Å) | Range of σ² at 300 K |
| --- | --- | --- | --- | --- | --- | --- | --- |
| B–F | 30 | 1.384 | 0.0044 | 0.0025 | 0.0028 | 1.309 to 1.533 | 0.0019 to 0.0056 |
| Na–F from 2.27 Å | 10 | 2.294 | 0.0006 | 0.0067 | 0.0185 | 2.268 to 2.340 | 0.0156 to 0.0246 |
| Na–F from 2.55 Å | 6 | 2.640 | 0.0095 | 0.0114 | 0.0569 | 2.554 to 2.776 | 0.0469 to 0.0712 |
| Sb–F from 1.89 Å | 6 | 2.020 | 0.0088 | 0.0024 | 0.0045 | 1.888 to 2.093 | 0.0019 to 0.0060 |
| Sb–F from 2.35 Å | 4 | 2.372 | 0.0004 | 0.0048 | 0.0171 | 2.352 to 2.392 | 0.0166 to 0.0175 |

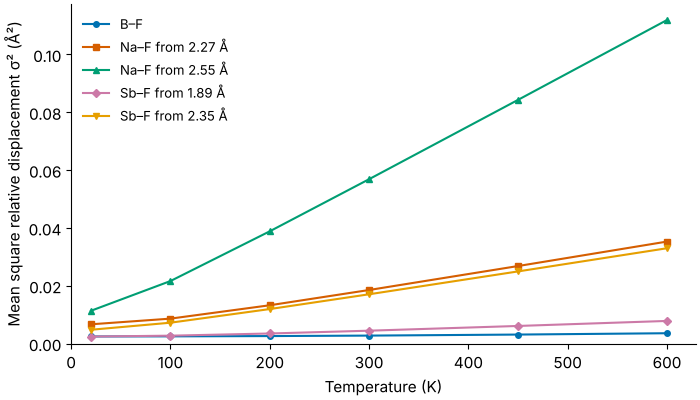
The mean σ² of each kind of near contact in S59. A stiff bond has a small value that rises slowly.

#### Pair distribution

Every pair within 13.5 Å adds a Gaussian of variance σ² at its distance. With ρᵢⱼ(r) the pairs of two elements per Å and per atom, each counted from both of its atoms, ρ the atoms per Å³ and w an element's weight, G(r) = Σ wᵢ·wⱼ·ρᵢⱼ(r)/(⟨w⟩²·r) − 4πr·ρ. Here ρ = 1/12.736. For X-rays w is taken as the atomic number, and for neutrons it is the natural element's scattering length in pymatgen's table. At 300 K, in 1/Å²:

| r (Å) | X-rays | neutrons |
| --- | --- | --- |
| 1.20 | −1.14 | −1.09 |
| 1.30 | 0.36 | 2.55 |
| 1.40 | 0.52 | 3.05 |
| 1.50 | −1.04 | −0.45 |
| 1.60 | −1.41 | −1.18 |
| 1.70 | −1.66 | −1.63 |
| 1.80 | −1.52 | −1.71 |
| 1.90 | 0.11 | −1.38 |
| 2.00 | −0.71 | −1.61 |
| 2.10 | 0.35 | −1.24 |
| 2.20 | 1.30 | 1.07 |
| 2.30 | 3.20 | 3.83 |
| 2.40 | 0.30 | −0.15 |
| 2.50 | −0.58 | −0.91 |
| 2.60 | −0.53 | −0.56 |
| 2.70 | −0.25 | −0.28 |
| 2.80 | −0.09 | −0.19 |
| 2.90 | −0.24 | −0.24 |
| 3.00 | −0.59 | −0.39 |
| 3.10 | −0.93 | −0.52 |
| 3.20 | −1.11 | −0.56 |
| 3.30 | −1.07 | −0.47 |
| 3.40 | −0.74 | −0.24 |
| 3.50 | −0.45 | −0.02 |
| 3.60 | −0.51 | 0.05 |
| 3.70 | −0.54 | 0.11 |
| 3.80 | −0.41 | 0.24 |
| 3.90 | −0.05 | 0.41 |
| 4.00 | 0.49 | 0.59 |
| 4.10 | 0.93 | 0.70 |
| 4.20 | 1.18 | 0.77 |
| 4.30 | 1.27 | 0.83 |
| 4.40 | 0.98 | 0.76 |
| 4.50 | 0.63 | 0.62 |
| 4.60 | 0.56 | 0.53 |
| 4.70 | 0.56 | 0.45 |
| 4.80 | 0.52 | 0.37 |
| 4.90 | 0.40 | 0.26 |
| 5.00 | 0.17 | 0.09 |
| 5.10 | −0.19 | −0.12 |
| 5.20 | −0.57 | −0.34 |
| 5.30 | −0.91 | −0.51 |
| 5.40 | −1.11 | −0.61 |
| 5.50 | −1.14 | −0.64 |
| 5.60 | −0.96 | −0.63 |
| 5.70 | −0.67 | −0.62 |
| 5.80 | −0.44 | −0.63 |
| 5.90 | −0.31 | −0.64 |
| 6.00 | −0.18 | −0.61 |
| 6.10 | −0.04 | −0.51 |
| 6.20 | 0.04 | −0.33 |
| 6.30 | 0.08 | −0.08 |
| 6.40 | 0.21 | 0.22 |
| 6.50 | 0.51 | 0.52 |
| 6.60 | 0.87 | 0.74 |
| 6.70 | 1.19 | 0.83 |
| 6.80 | 1.35 | 0.80 |
| 6.90 | 1.25 | 0.65 |
| 7.00 | 0.93 | 0.43 |
| 7.10 | 0.52 | 0.20 |
| 7.20 | 0.14 | 0.01 |
| 7.30 | −0.20 | −0.11 |
| 7.40 | −0.46 | −0.13 |
| 7.50 | −0.61 | −0.07 |
| 7.60 | −0.63 | 0.04 |
| 7.70 | −0.55 | 0.14 |
| 7.80 | −0.41 | 0.19 |
| 7.90 | −0.26 | 0.15 |
| 8.00 | −0.18 | 0.04 |

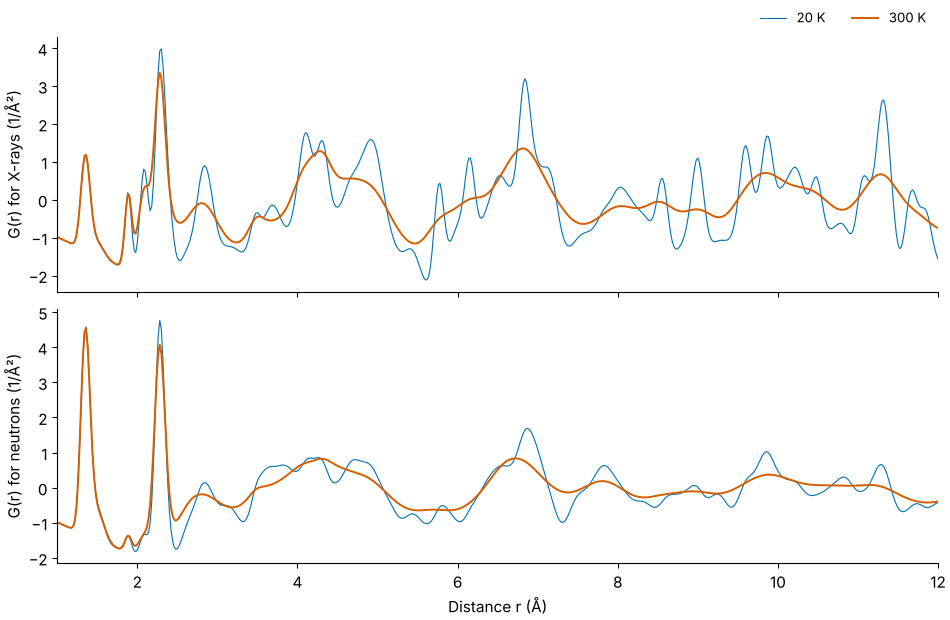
The reduced pair distribution function of S59 at 20 and 300 K, weighted for X-rays and for neutrons. The peaks' widths come from harmonic vibration alone, with no instrument's blur.

#### Kinetic energies and isotopes

An atom's kinetic energy K is half of its share of every mode's energy, and its mean force constant is its mass times its mean square angular frequency. K exceeds the classical 3kT/2 by an amount that, when hot, goes as the force constant over the mass, so among one element's sites the stiffest draws the heavy isotopes most. Modes too soft to count elsewhere are given their classical energy here. For a nominal isotope one unit heavier than the element's mean mass m, whether or not it has one, ln β = (K/kT − 3/2)/(m + 1), to first order in the mass. For the first site below at 300 K that is (90.034/25.852 − 1.5)/(10.81 + 1) = 167.88×10⁻³. Between two phases at equilibrium the difference of their 1000 ln β is the vibrational part of the fractionation, per thousand. In the heaviest elements the nucleus's size matters more.

| Element | Atoms | Nearest neighbour (Å) | K at 20 K (meV) | K at 300 K | K at 600 K | Force constant (N/m) | 1000 ln β at 300 K | At 600 K |
| --- | --- | --- | --- | --- | --- | --- | --- | --- |
| B | 2 | 1.359 | 84.218 | 90.034 | 109.935 | 622 | 167.88 | 53.03 |
| B | 2 | 1.368 | 85.047 | 90.314 | 109.605 | 608 | 168.80 | 52.49 |
| B | 2 | 1.358 | 84.435 | 90.085 | 109.895 | 620 | 168.05 | 52.96 |
| B | 2 | 1.309 | 88.203 | 95.886 | 115.619 | 764 | 187.05 | 62.33 |
| F | 2 | 1.426 | 30.958 | 50.057 | 83.798 | 196 | 21.82 | 6.04 |
| F | 2 | 1.362 | 32.141 | 51.972 | 85.193 | 246 | 25.52 | 7.39 |
| F | 2 | 1.358 | 34.112 | 52.824 | 85.719 | 264 | 27.17 | 7.89 |
| F | 2 | 1.311 | 31.676 | 53.227 | 86.335 | 293 | 27.95 | 8.49 |
| F | 2 | 1.309 | 32.821 | 53.504 | 86.499 | 298 | 28.48 | 8.65 |
| F | 2 | 1.366 | 33.165 | 52.351 | 85.407 | 253 | 26.25 | 7.59 |
| F | 2 | 1.359 | 33.341 | 52.494 | 85.531 | 258 | 26.53 | 7.71 |
| F | 2 | 1.368 | 32.103 | 51.829 | 85.079 | 242 | 25.24 | 7.28 |
| F | 2 | 1.424 | 31.779 | 50.583 | 84.105 | 206 | 22.83 | 6.33 |
| F | 2 | 1.533 | 30.189 | 48.608 | 82.837 | 164 | 19.01 | 5.11 |
| F | 2 | 1.527 | 30.022 | 48.380 | 82.706 | 159 | 18.57 | 4.98 |
| F | 2 | 1.888 | 29.877 | 48.668 | 82.931 | 167 | 19.13 | 5.20 |
| F | 2 | 1.379 | 32.347 | 51.716 | 84.965 | 237 | 25.02 | 7.17 |
| F | 2 | 1.362 | 33.498 | 52.630 | 85.589 | 259 | 26.79 | 7.77 |
| F | 2 | 1.363 | 32.646 | 52.069 | 85.241 | 248 | 25.71 | 7.43 |
| F | 2 | 1.313 | 32.235 | 53.395 | 86.425 | 295 | 28.27 | 8.58 |
| Na | 2 | 2.268 | 15.707 | 41.115 | 78.747 | 44 | 3.77 | 0.96 |
| Sb | 2 | 1.888 | 13.793 | 41.628 | 79.080 | 302 | 0.90 | 0.24 |

### Limits

As a test, six supercells were drawn from the harmonic phonons' own distribution of displacements, with zero-point motion. This is the rms force that the harmonic constants miss in them, as a share of the whole, at the first of 100, 300 and 600 K where it passes 40%. The test's supercell is smaller than the phonons', and has harmonic constants of its own. A large share need not shift an element's mean frequency much.

| T (K) | All atoms of S59 | B | F | Na | Sb |
| --- | --- | --- | --- | --- | --- |
| 100 | 34% | 26% | 41% | 36% | 30% |
| 300 | 68% | 40% | 77% | 56% | 58% |

The motion is harmonic, so the peaks are symmetric. These values have no error bar of their own. With the force constants interpolated between the supercell's own wave vectors, S59 has imaginary modes down to 0.52i THz, which are left out of any sum that meets them. At q = (1/2, 0, 0) in the conventional cell's reciprocal axes, interpolation gives 0.52i THz, and a supercell that holds that wave vector gives 0.51i THz. So the structure may distort when cold, and values that hang on the lowest modes are unsure. In S59 68% of the rms force at 300 K isn't harmonic, so its values at that temperature and above are rough. For F in S59 41% of the rms force isn't harmonic at 100 K, so that element's motion is rough from there. No separate long-range electric term is added to the phonons, so the splitting of longitudinal from transverse optical modes is missing at Γ and rough near it. Neutrons are strongly absorbed by natural B, and that absorption is left out.

## Optical properties of NaB4SbF16 in polymorph S59

It is one ordered structure, in space group P21.

#### Set-up

The cell has 44 atoms, and these vectors in Å, which fix the axes x, y and z and all fractional coordinates: a₁ = (6.7733, 0.0025, -0.0431); a₂ = (-0.0022, 8.9371, 0.0015); a₃ = (-3.0636, -0.0031, 8.8933). The ground state is that of r²SCAN+rVV10 in VASP, at 600 eV on a 4×3×3 mesh, with 292 valence electrons.

```
       N       E                     dE             d eps       ncg     rms          rms(c)
DAV:   1    -0.336077970181E+03   -0.33608E+03   -0.92931E+00 13614   0.237E+01    0.280E+00
DAV:   2    -0.335922227046E+03    0.15574E+00   -0.65476E-01 13893   0.778E+00    0.120E+00
DAV:   3    -0.335922090652E+03    0.13639E-03   -0.18728E-01 13560   0.277E+00    0.677E-01
DAV:   4    -0.335922788331E+03   -0.69768E-03   -0.18689E-02 14082   0.131E+00    0.349E-01
DAV:   5    -0.335922668078E+03    0.12025E-03   -0.39546E-03 13020   0.519E-01    0.859E-02
DAV:   6    -0.335922482574E+03    0.18550E-03   -0.81227E-04 14100   0.266E-01    0.293E-02
DAV:   7    -0.335922430167E+03    0.52407E-04   -0.67657E-05  7953   0.644E-02    0.145E-02
DAV:   8    -0.335922400678E+03    0.29489E-04   -0.15764E-05  5685   0.658E-02    0.791E-03
DAV:   9    -0.335922404026E+03   -0.33487E-05   -0.16303E-05  5154   0.613E-02
   1 F= -.33592240E+03 E0= -.33592240E+03  d E =-.152142E-17
```

Its density was then held while many empty bands were found on other meshes. ε₂ is the sum of the squared dipoles of all the vertical transitions at each energy, integrated by tetrahedra, and ε₁ follows from it by the Kramers–Kronig relation. This treats electrons and holes as independent, so it has no excitons, no local fields and no transitions that need a phonon. These are the optical run's main settings.

```
ENCUT = 600
NBANDS = 306
ISMEAR = -5
SIGMA = 0.03
METAGGA = R2SCAN
LUSE_VDW = True
BPARAM = 11.95
CPARAM = 0.0093
ICHARG = 11
LOPTICS = True
OMEGAMAX = 120
NEDOS = 12001
CSHIFT = 1e-06
```

#### Convergence

On the 3×2×2 mesh VASP's real part begins with the static tensor:

```
  frequency dependent      REAL DIELECTRIC FUNCTION (independent particle, no local field effects) density-density
     E(ev)        X           Y           Z          XY          YZ          ZX
    0.000000    1.998961    1.993406    1.910038   -0.001568   -0.000035   -0.015276
```

On the 4×3×3 mesh VASP's real part begins with the static tensor:

```
  frequency dependent      REAL DIELECTRIC FUNCTION (independent particle, no local field effects) density-density
     E(ev)        X           Y           Z          XY          YZ          ZX
    0.000000    2.010621    2.008823    1.927714    0.000047    0.000020   -0.015457
```

| Mesh | Distinct points | Bands | Complete to (eV) | Least direct gap (eV) | ε₁(0) along x | Along y | Along z | Mean |
| --- | --- | --- | --- | --- | --- | --- | --- | --- |
| 3×2×2 | 8 | 315 | 29.77 | 6.519 | 1.999 | 1.993 | 1.910 | 1.967 |
| 4×3×3 | 19 | 330 | 31.03 | 6.458 | 2.011 | 2.009 | 1.928 | 1.982 |

A run is complete up to its top band's lowest level, measured from the valence top. VASP rounds the number of bands up to suit its processors, so two meshes can have unlike numbers. The finer mesh is the one used from here on. As a check, the static limit was also summed directly from the dipoles at the mesh's points, as ε = 1 + (8π e²/V) Σ w r²/ΔE, where r² is the squared dipole as a mean over x, y and z, with e² = 14.400 eV Å, V = 537.17 Å³ and w each point's weight with its spins. That gives 1.978, against 1.982 from VASP. Up to 27 eV, where both runs are complete, this sum is 1.893 on the coarser mesh and 1.893 on the finer. The table shows how this sum and the oscillator strengths build up with the transitions' energy.

| Up to (eV) | ε₁(0) so far | Electrons' worth of strength |
| --- | --- | --- |
| 7 | 1.130 | 2.29 |
| 8 | 1.155 | 2.87 |
| 9 | 1.241 | 5.21 |
| 10 | 1.289 | 6.87 |
| 11 | 1.314 | 7.98 |
| 12 | 1.353 | 9.97 |
| 13 | 1.396 | 12.60 |
| 14 | 1.432 | 15.14 |
| 16 | 1.522 | 23.06 |
| 18 | 1.615 | 33.57 |
| 20 | 1.706 | 46.39 |
| 22 | 1.784 | 59.79 |
| 24 | 1.842 | 71.70 |
| 26 | 1.879 | 80.54 |
| 28 | 1.906 | 88.18 |
| 30 | 1.927 | 95.16 |
| all | 1.978 | 122.91 |

A complete set of bands would give about the cell's 292 electrons, so 169 are missing, all in transitions above 31.03 eV. One electron's strength at the energy ΔE adds (4π e² ħ²/mV)/ΔE² = 2.57 eV²/ΔE² to the static permittivity. So the permittivity here is too low, by at most 169 × 2.57/31.03² = 0.45, and by less as far as those transitions lie higher.

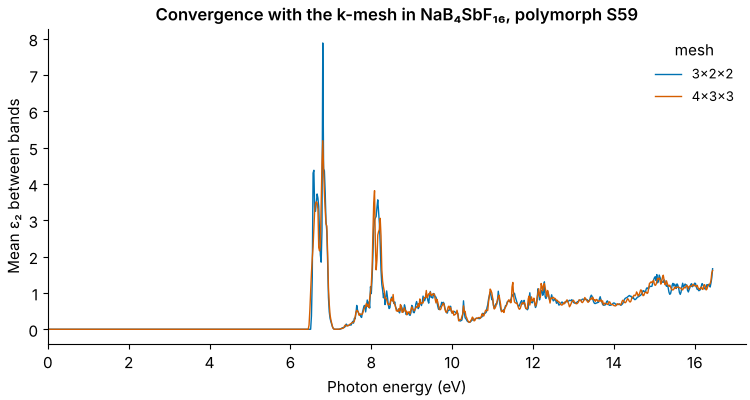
The mean ε₂ of transitions between bands on each k-mesh, as calculated, with no shift and no further smoothing.

#### The gap

The band edges were sought on the finer mesh and in a further run at the held density, at Γ and at the band edges' own points. These are VASP's levels in eV round the gap, where the edges and the least direct gap lie.

```
 k-point     1 :       0.5000    0.0000    0.3333
  band No.  band energies     occupation
    145      -2.1576      2.00000
    146      -2.1067      2.00000
    147       4.3510      0.00000
    148       4.5294      0.00000
```

So r²SCAN+rVV10 has the valence top at (0.5, 0, 0.333) and the conduction bottom at (0.5, 0, 0.333), and its gap is 4.3510 − (-2.1067) = 6.458 eV. The least direct gap is 6.458 eV, at (0.5, 0, 0.333).

A semilocal functional tends to make gaps too narrow, so the levels were calculated again in the hybrid HSE06. A gap needs fewer k-points than a spectrum does. It was run at 500 eV on a 2×2×2 mesh, with the band edges' own points added at no weight where the mesh lacks them. r²SCAN was run first with the same settings and no rVV10, to give the starting orbitals and a gap to compare with.

```
 k-point     6 :       0.5000    0.0000    0.5000
  band No.  band energies     occupation
    145      -2.1543      2.00000
    146      -2.1045      2.00000
    147       4.3768      0.00000
    148       4.5583      0.00000
```

Its gap is 4.3768 − (-2.1045) = 6.481 eV, and its least direct gap among these few points 6.481 eV. The hybrid then took these settings and cycles.

```
ENCUT = 500
NBANDS = 156
GGA = PE
LHFCALC = True
HFSCREEN = 0.20787
PRECFOCK = Fast
```

```
       N       E                     dE             d eps       ncg     rms          rms(c)
DAV:   1    -0.303495914160E+03   -0.30350E+03   -0.34375E+00  4998   0.109E+01    0.101E+00
DAV:   2    -0.303528949574E+03   -0.33035E-01   -0.27184E-01  5550   0.401E+00    0.866E-01
DAV:   3    -0.303523794016E+03    0.51556E-02   -0.19623E-02  4566   0.849E-01    0.596E-01
DAV:   4    -0.303521143943E+03    0.26501E-02   -0.44419E-03  2652   0.624E-01    0.412E-01
DAV:   5    -0.303520203405E+03    0.94054E-03   -0.32575E-03  2232   0.619E-01    0.299E-01
DAV:   6    -0.303519741611E+03    0.46179E-03   -0.11979E-03  1758   0.611E-01    0.221E-01
DAV:   7    -0.303519541769E+03    0.19984E-03   -0.12145E-03  1644   0.580E-01
   1 F= -.30351954E+03 E0= -.30351954E+03  d E =-.110333E-13
```

These are its levels at every point that was run.

```
 k-point     1 :       0.0000    0.0000    0.0000
  band No.  band energies     occupation
    145      -3.0655      2.00000
    146      -2.9021      2.00000
    147       4.7941      0.00000
    148       4.8493      0.00000
 k-point     2 :       0.5000    0.0000    0.0000
  band No.  band energies     occupation
    145      -2.8758      2.00000
    146      -2.8164      2.00000
    147       4.6752      0.00000
    148       4.8418      0.00000
 k-point     3 :       0.0000    0.5000    0.0000
  band No.  band energies     occupation
    145      -2.9563      2.00000
    146      -2.9556      2.00000
    147       4.7869      0.00000
    148       4.7880      0.00000
 k-point     4 :       0.5000    0.5000    0.0000
  band No.  band energies     occupation
    145      -2.8315      2.00000
    146      -2.8308      2.00000
    147       4.6939      0.00000
    148       4.6956      0.00000
 k-point     5 :       0.0000    0.0000    0.5000
  band No.  band energies     occupation
    145      -3.0067      2.00000
    146      -2.9133      2.00000
    147       4.8024      0.00000
    148       4.8523      0.00000
 k-point     6 :       0.5000    0.0000    0.5000
  band No.  band energies     occupation
    145      -2.8670      2.00000
    146      -2.8079      2.00000
    147       4.6679      0.00000
    148       4.8588      0.00000
 k-point     7 :       0.0000    0.5000    0.5000
  band No.  band energies     occupation
    145      -2.9391      2.00000
    146      -2.9384      2.00000
    147       4.7961      0.00000
    148       4.7971      0.00000
 k-point     8 :       0.5000    0.5000    0.5000
  band No.  band energies     occupation
    145      -2.8252      2.00000
    146      -2.8245      2.00000
    147       4.7023      0.00000
    148       4.7041      0.00000
 k-point     9 :       0.5000    0.0000    0.3333
  band No.  band energies     occupation
    145      -2.8689      2.00000
    146      -2.8100      2.00000
    147       4.6695      0.00000
    148       4.8548      0.00000
```

The valence top lies at (0.5, 0, 0.5) and the conduction bottom at (0.5, 0, 0.5), so the gap is 4.6679 − (-2.8079) = 7.476 eV. Among these points the least direct gap is 7.476 eV, at (0.5, 0, 0.5). At the same settings the hybrid thus changes the gap by +0.994 eV. Those settings, with no rVV10, a lower cutoff and fewer points, take the gap from r²SCAN+rVV10's 6.458 to 6.481 eV, which no error bar here covers. Against the gap of the spectrum's own bands, HSE06's lies 7.4758 − 6.4577 = 1.0181 eV higher. Moving all their empty levels up by that puts their least direct gap at 6.458 + 1.018 = 7.48 eV.

For an error bar both were run again on a 2×1×1 mesh. First r²SCAN, then HSE06:

```
 k-point     3 :       0.5000    0.0000    0.3333
  band No.  band energies     occupation
    145      -2.1592      2.00000
    146      -2.1084      2.00000
    147       4.3764      0.00000
    148       4.5527      0.00000
```

```
 k-point     3 :       0.5000    0.0000    0.3333
  band No.  band energies     occupation
    145      -2.8748      2.00000
    146      -2.8161      2.00000
    147       4.6713      0.00000
    148       4.8551      0.00000
```

Here the gaps are 4.3764 − (-2.1084) = 6.485 eV and 4.6713 − (-2.8161) = 7.487 eV, so the hybrid's change is +1.003 eV. HSE06's gaps on the two meshes differ by |7.4758 − 7.4874| = 0.0116 eV.

Heavy atoms' orbitals make up part of the band edges, so r²SCAN was also run with spinors and spin–orbit coupling, self-consistently on a 2×2×2 mesh with the band edges' own points added. Without the coupling it gave edges that are already printed above. These are the edges with it, where each level holds one electron.

```
 k-point     6 :       0.5000    0.0000    0.5000
  band No.  band energies     occupation
    289      -2.1538      1.00000
    290      -2.1538      1.00000
    291      -2.1041      1.00000
    292      -2.1041      1.00000
    293       4.1733      0.00000
    294       4.1733      0.00000
    295       4.2973      0.00000
    296       4.2973      0.00000
 k-point     9 :       0.5000    0.0000    0.3333
  band No.  band energies     occupation
    289      -2.1574      1.00000
    290      -2.1571      1.00000
    291      -2.1067      1.00000
    292      -2.1066      1.00000
    293       4.1716      0.00000
    294       4.1764      0.00000
    295       4.2934      0.00000
    296       4.2960      0.00000
```

The gap goes from 4.3768 − (-2.1045) = 6.481 eV to 4.1716 − (-2.1041) = 6.276 eV, a change of -0.206 eV. Added to HSE06's gap, that gives 7.27 eV. The spectrum below leaves the coupling out.

#### Which transitions are allowed

A transition's oscillator strength along an axis is f = ΔE |r|² / (ħ²/2m), with r the dipole between its two states, read from VASP's file WAVEDER. It is added up over degenerate levels, for one spin. ħ²/2m is 3.810 eV Å². Here and below, physical constants are CODATA's. V1 is the highest filled band and C1 the lowest empty one. Here a transition counts as allowed if f reaches 0.05 along some axis, as forbidden if it stays under 0.001, and as weak in between. These are the lowest at the points of the further run, among those from at most the 11 highest filled bands to at most the 7 lowest empty ones, with r²SCAN+rVV10's own energies.

At (0.5, 0, 0.333):

| ΔE (eV) | From | To | r² along x, y, z (Å²) | f along x | f along y | f along z | Kind |
| --- | --- | --- | --- | --- | --- | --- | --- |
| 6.458 | V1 (F p 64% and Sb s 25%) | C1 (Sb p 67% and F p 19%) | 0.0012, 0.0820, 0.0000 | 0.0019 | 0.1390 | 0.0000 | allowed |
| 6.509 | V2 (F p 64% and Sb s 25%) | C1 (Sb p 67% and F p 19%) | 0.4731, 0.0000, 0.0102 | 0.8082 | 0.0000 | 0.0175 | allowed |
| 6.636 | V1 (F p 64% and Sb s 25%) | C2 (Sb p 66% and F p 22%) | 0.5427, 0.0001, 0.0012 | 0.9452 | 0.0003 | 0.0021 | allowed |
| 6.687 | V2 (F p 64% and Sb s 25%) | C2 (Sb p 66% and F p 22%) | 0.0004, 0.0059, 0.0000 | 0.0007 | 0.0103 | 0.0000 | weak |
| 6.718 | V1 (F p 64% and Sb s 25%) | C3 (Sb p 67% and F p 21%) | 0.0209, 0.0013, 0.0003 | 0.0369 | 0.0023 | 0.0006 | weak |
| 6.737 | V1 (F p 64% and Sb s 25%) | C4 (Sb p 68% and F p 21%) | 0.0001, 0.4107, 0.0000 | 0.0001 | 0.7262 | 0.0001 | allowed |
| 6.769 | V2 (F p 64% and Sb s 25%) | C3 (Sb p 67% and F p 21%) | 0.0005, 0.4495, 0.0000 | 0.0008 | 0.7986 | 0.0000 | allowed |
| 6.788 | V2 (F p 64% and Sb s 25%) | C4 (Sb p 68% and F p 21%) | 0.1139, 0.0015, 0.0023 | 0.2029 | 0.0027 | 0.0041 | allowed |
| 7.190 | V3 (F p 100%) | C1 (Sb p 67% and F p 19%) | 0.0003, 0.0000, 0.0011 | 0.0006 | 0.0000 | 0.0021 | weak |
| 7.225 | V4 (F p 100%) | C1 (Sb p 67% and F p 19%) | 0.0000, 0.0008, 0.0002 | 0.0000 | 0.0014 | 0.0003 | weak |
| 7.328 | V5 (F p 99%) | C1 (Sb p 67% and F p 19%) | 0.0010, 0.0002, 0.0099 | 0.0020 | 0.0004 | 0.0190 | weak |
| 7.350 | V6 (F p 99%) | C1 (Sb p 67% and F p 19%) | 0.0000, 0.0005, 0.0040 | 0.0000 | 0.0010 | 0.0077 | weak |

At Γ:

| ΔE (eV) | From | To | r² along x, y, z (Å²) | f along x | f along y | f along z | Kind |
| --- | --- | --- | --- | --- | --- | --- | --- |
| 6.682 | V1 (F p 63% and Sb s 25%) | C1 (Sb p 67% and F p 21%) | 0.0001, 0.4765, 0.0000 | 0.0001 | 0.8357 | 0.0000 | allowed |
| 6.726 | V1 (F p 63% and Sb s 25%) | C2 (Sb p 68% and F p 20%) | 0.2128, 0.0002, 0.0024 | 0.3756 | 0.0003 | 0.0043 | allowed |
| 6.833 | V2 (F p 64% and Sb s 24%) | C1 (Sb p 67% and F p 21%) | 0.0242, 0.0001, 0.0004 | 0.0435 | 0.0001 | 0.0006 | weak |
| 6.837 | V1 (F p 63% and Sb s 25%) | C3 (Sb p 67% and F p 22%) | 0.0000, 0.0617, 0.0000 | 0.0000 | 0.1106 | 0.0000 | allowed |
| 6.876 | V2 (F p 64% and Sb s 24%) | C2 (Sb p 68% and F p 20%) | 0.0000, 0.1973, 0.0000 | 0.0000 | 0.3561 | 0.0000 | allowed |
| 6.936 | V1 (F p 63% and Sb s 25%) | C4 (Sb p 67% and F p 22%) | 0.2094, 0.0000, 0.0020 | 0.3813 | 0.0000 | 0.0037 | allowed |
| 6.987 | V2 (F p 64% and Sb s 24%) | C3 (Sb p 67% and F p 22%) | 0.3135, 0.0001, 0.0102 | 0.5749 | 0.0001 | 0.0188 | allowed |
| 7.086 | V2 (F p 64% and Sb s 24%) | C4 (Sb p 67% and F p 22%) | 0.0000, 0.2219, 0.0000 | 0.0000 | 0.4127 | 0.0000 | allowed |
| 7.329 | V3 (F p 100%) | C1 (Sb p 67% and F p 21%) | 0.0000, 0.0000, 0.0010 | 0.0001 | 0.0000 | 0.0019 | weak |
| 7.373 | V3 (F p 100%) | C2 (Sb p 68% and F p 20%) | 0.0000, 0.0007, 0.0000 | 0.0000 | 0.0014 | 0.0000 | weak |
| 7.385 | V4 (F p 100%) | C1 (Sb p 67% and F p 21%) | 0.0000, 0.0108, 0.0000 | 0.0000 | 0.0210 | 0.0000 | weak |
| 7.429 | V4 (F p 100%) | C2 (Sb p 68% and F p 20%) | 0.0001, 0.0000, 0.0006 | 0.0003 | 0.0000 | 0.0012 | weak |

The lowest transition, at (0.5, 0, 0.333), goes from F p 64% and Sb s 25% to Sb p 67% and F p 19%. It is allowed, with f = 0.139 along y.

#### The spectrum

These are rows of VASP's imaginary part, every 0.1 eV and then every 0.5, on the 4×3×3 mesh, from just under the gap, before any shift.

```
  frequency dependent IMAGINARY DIELECTRIC FUNCTION (independent particle, no local field effects) density-density
     E(ev)      X         Y         Z        XY        YZ        ZX
    6.200000    0.000000    0.000000    0.000000    0.000000    0.000000    0.000000
    6.300000    0.000000    0.000000    0.000000    0.000000    0.000000    0.000000
    6.400000    0.000000    0.000000    0.000000    0.000000    0.000000    0.000000
    6.500000    1.924376    1.423563    0.025715    0.008513   -0.002495   -0.218729
    6.600000    5.577491    4.222403    0.055545    0.046942   -0.009630   -0.507283
    6.700000    3.742941    2.644677    0.046246   -0.010575    0.006501   -0.356420
    6.800000    6.069679    9.926092    0.113646    0.141319   -0.022784   -0.753574
    6.900000    5.998648    2.580822    0.135739    0.093651   -0.015425   -0.831114
    7.000000    0.030703    0.757553    0.000887   -0.053014    0.008039   -0.004525
    7.100000    0.000000    0.000000    0.000000    0.000000    0.000000    0.000000
    7.200000    0.003101    0.000154    0.002989   -0.000064    0.000209    0.001001
    7.300000    0.022227    0.030191    0.025813   -0.000318    0.000631   -0.000415
    7.400000    0.086542    0.056071    0.116393    0.001074   -0.000377   -0.036624
    7.500000    0.169600    0.133701    0.134676   -0.000063    0.000103   -0.044679
    7.600000    0.352235    0.181532    0.435926    0.006836    0.003915    0.080889
    7.700000    0.385144    0.327322    0.410551   -0.001876   -0.003334   -0.002953
    7.800000    0.459659    0.452585    0.429506   -0.005644    0.000171   -0.109500
    7.900000    0.721963    0.379738    0.684795   -0.004465    0.000939   -0.035657
    8.000000    0.460806    0.357842    2.928205   -0.002836   -0.006662    0.485147
    8.100000    0.610485    0.538937    5.620608   -0.007528   -0.010387    0.686933
    8.200000    0.461727    0.279224    7.406560    0.002715    0.000747    0.537073
    8.300000    0.684801    0.979460    1.754061    0.005084   -0.007475   -0.129263
    8.400000    0.720922    0.865008    0.579683   -0.027028    0.000095    0.007927
    8.500000    0.974929    0.807577    0.740268    0.047133   -0.017305   -0.415871
    8.600000    0.902738    0.559006    0.562221   -0.003045   -0.005547   -0.316756
    8.700000    0.541950    0.298688    0.468839    0.014226   -0.007848   -0.168272
    8.800000    0.772140    0.336158    0.589082    0.006584   -0.004865   -0.296109
    8.900000    0.568496    0.590964    0.325031   -0.002239    0.006354   -0.085078
    9.000000    0.812915    0.654239    0.522423   -0.001178    0.014458   -0.050909
    9.100000    0.838647    0.504128    0.427493    0.006073    0.002691   -0.269760
    9.200000    1.098900    0.979024    0.663033   -0.006277    0.014589   -0.336101
    9.300000    0.575933    1.383910    0.789182    0.029872    0.017060   -0.062317
    9.400000    0.942584    1.120085    0.865931   -0.009629    0.008484   -0.064012
    9.500000    0.957908    1.296854    0.488642    0.010337    0.009787   -0.155306
    9.600000    0.769910    0.650504    0.477413    0.004855    0.001916   -0.032052
    9.700000    0.552508    0.804214    0.309379    0.001290    0.000510    0.028063
    9.800000    0.588648    0.866117    0.610942    0.004585   -0.009242    0.043238
    9.900000    0.510767    0.746575    0.617408   -0.004406    0.021887    0.050336
   10.000000    0.497790    0.375199    0.341016   -0.003353    0.000223    0.132738
   10.100000    0.665493    0.264224    0.361053   -0.009802    0.004248   -0.127222
   10.200000    0.268310    0.306991    0.257197    0.000254   -0.005826    0.027360
   10.300000    0.487273    0.129466    0.806705   -0.004725    0.008961    0.069919
   10.400000    0.168586    0.128239    0.320811   -0.002391   -0.002676    0.169672
   10.500000    0.259306    0.166734    0.609832   -0.002210   -0.002220    0.278763
   10.600000    0.289540    0.183477    0.464916   -0.002518   -0.003200    0.235063
   10.700000    0.267349    0.248239    0.363729   -0.000974    0.000029    0.167457
   10.800000    0.537630    0.262719    0.517226    0.000881    0.005559    0.152837
   10.900000    0.543097    1.108363    0.680699   -0.004310   -0.000759    0.110948
   11.000000    0.815723    0.954889    0.835541    0.006203   -0.005085    0.019158
   11.100000    0.459353    0.810292    0.667403   -0.004455    0.000262    0.070996
   11.200000    0.430348    0.705154    0.912683    0.005342    0.001847    0.108034
   11.300000    0.396119    0.309197    1.075778   -0.003681   -0.001311    0.127495
   11.400000    0.551342    0.378602    1.451603    0.000534   -0.007930    0.254537
   11.500000    0.836077    0.541532    2.616672    0.002108    0.008248    0.741755
   11.600000    0.595619    0.535078    1.016798    0.000326   -0.009248    0.021710
   11.700000    0.641050    0.639332    0.661973   -0.001838    0.003354    0.019812
   11.800000    0.540643    0.800730    0.557689    0.000317    0.003437   -0.096865
   11.900000    1.201616    0.557836    0.476758   -0.011532   -0.000680   -0.079284
   12.000000    0.900896    0.902197    0.511286    0.018280   -0.010971   -0.122897
   12.100000    0.981977    0.886890    0.669335    0.022495   -0.001560   -0.217427
   12.200000    1.518819    1.261225    0.693893   -0.002111   -0.005578   -0.136243
   12.300000    1.464955    1.867016    0.540080   -0.107752    0.009167    0.039464
   12.400000    0.977497    1.120324    0.524515   -0.010420    0.006024    0.016596
   12.500000    0.892852    1.078318    0.538463    0.010594    0.005758    0.016657
   12.600000    0.819187    0.825341    0.622839    0.022046   -0.011272   -0.088846
   12.700000    0.697854    0.659867    0.560688    0.001259    0.003431   -0.094359
   12.800000    0.879277    0.813856    0.619303   -0.000966    0.008530   -0.114633
   12.900000    0.597405    0.647684    0.604087    0.000752   -0.006293   -0.061468
   13.000000    0.742788    1.005262    0.749529   -0.001569   -0.000307   -0.043540
   13.100000    0.703368    0.735900    0.707342   -0.007515    0.008668   -0.037210
   13.200000    0.755569    0.733110    0.731272    0.009470   -0.004986   -0.090882
   13.300000    0.838979    0.749878    0.910321    0.005849   -0.000291   -0.058433
   13.400000    0.911076    0.710283    0.831139    0.000961    0.000272   -0.155740
   13.500000    0.920539    0.637256    0.849416   -0.004334    0.007125   -0.189962
   13.600000    0.790237    0.727166    0.819275    0.001654   -0.000148   -0.090056
   13.700000    0.652117    0.708287    0.760801   -0.006276    0.000729   -0.010315
   13.800000    0.673920    0.636091    0.831588    0.006345   -0.003702   -0.012878
   13.900000    0.690635    0.716833    0.846629   -0.000253    0.003314    0.001266
   14.000000    0.652984    0.655761    0.636835    0.000479    0.005579    0.010737
   14.100000    0.649767    0.679119    0.769705    0.002469   -0.002898    0.047229
   14.200000    0.750330    0.696468    0.871439    0.000892    0.004446    0.080845
   14.300000    0.769281    0.690056    0.782161   -0.003560   -0.000497    0.060863
   14.400000    0.826790    0.619938    0.795513    0.002969   -0.000955    0.022646
   14.500000    0.896365    0.751289    1.179650    0.004111   -0.007800    0.111993
   14.600000    0.879060    0.732186    1.135461    0.004526   -0.001597    0.141469
   14.700000    0.968296    0.797868    1.184801   -0.001561    0.003241    0.154149
   14.800000    0.987704    0.959148    1.173344    0.004167    0.008451    0.123142
   14.900000    1.230051    1.240031    1.315704   -0.008939   -0.004120    0.169807
   15.000000    1.129869    1.350337    1.135354    0.015944    0.003298    0.156767
   15.100000    1.229137    1.627716    1.211900   -0.013150    0.004391    0.081899
   15.200000    1.106692    1.810915    1.422827   -0.000278   -0.006085   -0.045653
   15.300000    1.447670    1.249041    1.402712   -0.001049   -0.007611    0.142624
   15.400000    1.082989    1.269427    1.131451   -0.002860   -0.000750    0.030604
   15.500000    1.071354    1.307820    1.124676   -0.001840    0.007195    0.003438
   15.600000    1.098930    1.222866    1.078911   -0.010480   -0.003284    0.024320
   15.700000    1.099493    1.067363    1.021889   -0.002610   -0.007626    0.032943
   15.800000    1.185986    1.253919    1.261667    0.000532    0.000969   -0.041713
   15.900000    1.166298    1.265554    1.099291    0.005984   -0.004868   -0.070347
   16.000000    1.162166    1.158040    1.299552    0.008068    0.012159   -0.071939
   16.100000    1.136670    1.115174    1.117821   -0.000988   -0.002782   -0.062519
   16.200000    1.157332    1.054918    1.065936   -0.005880    0.004644   -0.023459
   16.300000    1.194910    0.948415    1.287011   -0.010956   -0.013920   -0.067053
   16.400000    1.304931    1.072193    1.658265    0.010543    0.001534    0.049810
   16.500000    1.561436    1.230337    2.160812   -0.001843   -0.007454    0.351854
   17.000000    1.221088    1.221707    1.494586   -0.003613    0.005463    0.041039
   17.500000    1.131474    1.156480    1.137414    0.003756   -0.002998   -0.025168
   18.000000    1.314193    1.452301    1.281241   -0.001201   -0.012886   -0.056345
   18.500000    1.397300    1.340945    1.339860    0.000674    0.003113   -0.016778
   19.000000    1.453909    1.426726    1.291474   -0.009472    0.001866   -0.028986
   19.500000    1.470500    1.487549    1.216446   -0.006596    0.000222   -0.098045
   20.000000    1.316127    1.315198    1.187541   -0.002748    0.002313    0.015604
   20.500000    1.321660    1.279082    1.228461   -0.012105    0.005540   -0.069730
   21.000000    1.227562    1.328459    1.284562    0.013312    0.004900   -0.018178
   21.500000    1.380267    1.227281    1.212653   -0.006037   -0.002103    0.064098
   22.000000    1.187726    1.231873    1.114522    0.001238   -0.004648    0.075615
   22.500000    1.148406    1.165729    1.011230   -0.005092    0.000151    0.031057
   23.000000    1.138203    1.037756    0.914525    0.001244    0.000923   -0.015497
   23.500000    0.970183    0.926673    0.849880    0.000337   -0.000724    0.011523
```

Every transition under 30 eV was moved up by the 1.018 eV that brings the gap to HSE06's, with its dipole kept, and ε₁ was found again. That takes the mean static permittivity from 1.98 to 1.91, with principal values from 1.86 to 1.94.

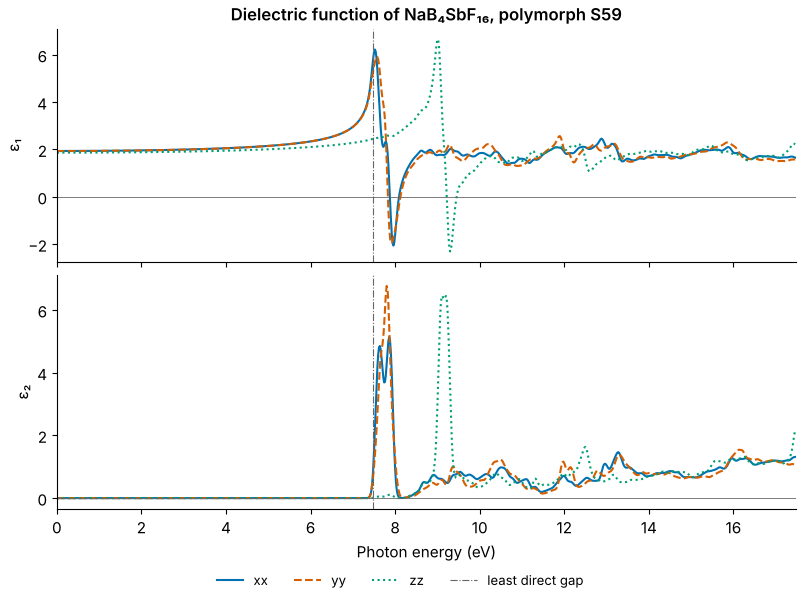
The real (top) and imaginary (bottom) diagonal parts of the dielectric tensor from independent transitions in r²SCAN+rVV10, moved up by 1.02 eV to HSE06's gap, smoothed by 0.05 eV.

The table gives the tensor that results, in the axes above, each value as a mean over 0.02 eV. The complex index is n + ik = √ε, the absorption coefficient is α = 4πk/λ, and the reflectance face on is |(√ε − 1)/(√ε + 1)|². In the table n, k and α are those of the mean of the tensor's diagonal, and R is the mean over its three principal polarisations.

| Energy (eV) | ε₁ xx | ε₁ yy | ε₁ zz | ε₁ xy | ε₁ xz | ε₁ yz | ε₂ xx | ε₂ yy | ε₂ zz | ε₂ xy | ε₂ xz | ε₂ yz | n | k | α (1/µm) | R (%) |
| --- | --- | --- | --- | --- | --- | --- | --- | --- | --- | --- | --- | --- | --- | --- | --- | --- |
| 0.0 | 1.94 | 1.93 | 1.87 | 0.00 | -0.01 | 0.00 | 0.00 | 0.00 | 0.00 | 0.00 | 0.00 | 0.00 | 1.383 | 0.000 | 0.00 | 2.6 |
| 0.5 | 1.94 | 1.94 | 1.87 | 0.00 | -0.01 | 0.00 | 0.00 | 0.00 | 0.00 | 0.00 | 0.00 | 0.00 | 1.383 | 0.000 | 0.00 | 2.6 |
| 1.0 | 1.94 | 1.94 | 1.87 | 0.00 | -0.01 | 0.00 | 0.00 | 0.00 | 0.00 | 0.00 | 0.00 | 0.00 | 1.385 | 0.000 | 0.00 | 2.6 |
| 1.5 | 1.95 | 1.95 | 1.88 | 0.00 | -0.01 | 0.00 | 0.00 | 0.00 | 0.00 | 0.00 | 0.00 | 0.00 | 1.387 | 0.000 | 0.00 | 2.6 |
| 2.0 | 1.96 | 1.96 | 1.88 | 0.00 | -0.01 | 0.00 | 0.00 | 0.00 | 0.00 | 0.00 | 0.00 | 0.00 | 1.391 | 0.000 | 0.00 | 2.7 |
| 2.5 | 1.98 | 1.97 | 1.89 | 0.00 | -0.02 | 0.00 | 0.00 | 0.00 | 0.00 | 0.00 | 0.00 | 0.00 | 1.396 | 0.000 | 0.00 | 2.7 |
| 3.0 | 2.00 | 1.99 | 1.91 | 0.00 | -0.02 | 0.00 | 0.00 | 0.00 | 0.00 | 0.00 | 0.00 | 0.00 | 1.402 | 0.000 | 0.00 | 2.8 |
| 3.5 | 2.02 | 2.02 | 1.93 | 0.00 | -0.02 | 0.00 | 0.00 | 0.00 | 0.00 | 0.00 | 0.00 | 0.00 | 1.410 | 0.000 | 0.00 | 2.9 |
| 4.0 | 2.05 | 2.05 | 1.95 | 0.00 | -0.02 | 0.00 | 0.00 | 0.00 | 0.00 | 0.00 | 0.00 | 0.00 | 1.420 | 0.000 | 0.00 | 3.0 |
| 4.5 | 2.09 | 2.09 | 1.97 | 0.00 | -0.02 | 0.00 | 0.00 | 0.00 | 0.00 | 0.00 | 0.00 | 0.00 | 1.433 | 0.000 | 0.00 | 3.2 |
| 5.0 | 2.15 | 2.15 | 2.01 | 0.00 | -0.02 | 0.00 | 0.00 | 0.00 | 0.00 | 0.00 | 0.00 | 0.00 | 1.450 | 0.000 | 0.00 | 3.4 |
| 5.5 | 2.23 | 2.23 | 2.05 | 0.00 | -0.03 | 0.00 | 0.00 | 0.00 | 0.00 | 0.00 | 0.00 | 0.00 | 1.472 | 0.000 | 0.00 | 3.6 |
| 6.0 | 2.34 | 2.34 | 2.10 | 0.00 | -0.04 | 0.00 | 0.00 | 0.00 | 0.00 | 0.00 | 0.00 | 0.00 | 1.504 | 0.000 | 0.00 | 4.0 |
| 6.5 | 2.53 | 2.53 | 2.18 | 0.00 | -0.05 | 0.00 | 0.00 | 0.00 | 0.00 | 0.00 | 0.00 | 0.00 | 1.553 | 0.000 | 0.00 | 4.7 |
| 6.6 | 2.59 | 2.59 | 2.19 | 0.00 | -0.06 | 0.00 | 0.00 | 0.00 | 0.00 | 0.00 | 0.00 | 0.00 | 1.567 | 0.000 | 0.00 | 4.9 |
| 6.7 | 2.65 | 2.65 | 2.21 | 0.00 | -0.06 | 0.00 | 0.00 | 0.00 | 0.00 | 0.00 | 0.00 | 0.00 | 1.583 | 0.000 | 0.00 | 5.1 |
| 6.8 | 2.73 | 2.73 | 2.23 | 0.00 | -0.07 | 0.00 | 0.00 | 0.00 | 0.00 | 0.00 | 0.00 | 0.00 | 1.601 | 0.000 | 0.00 | 5.3 |
| 6.9 | 2.83 | 2.83 | 2.25 | 0.00 | -0.08 | 0.00 | 0.00 | 0.00 | 0.00 | 0.00 | 0.00 | 0.00 | 1.624 | 0.000 | 0.00 | 5.6 |
| 7.0 | 2.95 | 2.95 | 2.28 | 0.00 | -0.09 | 0.00 | 0.00 | 0.00 | 0.00 | 0.00 | 0.00 | 0.00 | 1.651 | 0.000 | 0.00 | 6.0 |
| 7.1 | 3.11 | 3.11 | 2.30 | 0.00 | -0.10 | 0.00 | 0.00 | 0.00 | 0.00 | 0.00 | 0.00 | 0.00 | 1.686 | 0.000 | 0.00 | 6.5 |
| 7.2 | 3.34 | 3.32 | 2.33 | 0.00 | -0.13 | 0.00 | 0.00 | 0.00 | 0.00 | 0.00 | 0.00 | 0.00 | 1.732 | 0.000 | 0.00 | 7.1 |
| 7.3 | 3.69 | 3.65 | 2.37 | 0.00 | -0.16 | 0.00 | 0.00 | 0.00 | 0.00 | 0.00 | 0.00 | 0.00 | 1.800 | 0.000 | 0.00 | 8.1 |
| 7.4 | 4.35 | 4.26 | 2.41 | 0.00 | -0.23 | 0.00 | 0.00 | 0.00 | 0.00 | 0.00 | 0.00 | 0.00 | 1.916 | 0.000 | 0.00 | 9.7 |
| 7.5 | 6.77 | 5.78 | 2.48 | -0.02 | -0.48 | 0.00 | 0.44 | 1.27 | 0.01 | 0.00 | -0.05 | 0.00 | 2.242 | 0.127 | 9.69 | 14.1 |
| 7.6 | 4.95 | 6.66 | 2.49 | 0.07 | -0.24 | -0.01 | 5.28 | 3.12 | 0.05 | 0.03 | -0.50 | -0.01 | 2.256 | 0.625 | 48.13 | 17.5 |
| 7.7 | 1.61 | 2.50 | 2.52 | -0.07 | -0.02 | 0.01 | 4.20 | 5.37 | 0.05 | -0.03 | -0.39 | 0.01 | 1.747 | 0.918 | 71.61 | 17.7 |
| 7.8 | 4.07 | 2.25 | 2.62 | 0.18 | -0.35 | -0.02 | 4.55 | 9.20 | 0.07 | 0.17 | -0.52 | -0.02 | 2.057 | 1.119 | 88.50 | 21.5 |
| 7.9 | -0.95 | -2.28 | 2.57 | 0.05 | 0.34 | 0.00 | 5.83 | 2.73 | 0.13 | 0.05 | -0.80 | -0.01 | 1.158 | 1.250 | 100.05 | 30.4 |
| 8.0 | -1.45 | -1.62 | 2.61 | -0.04 | 0.49 | 0.01 | 0.07 | 1.08 | 0.00 | -0.06 | -0.01 | 0.01 | 0.361 | 0.534 | 43.32 | 52.6 |
| 8.1 | 0.21 | -0.15 | 2.73 | 0.01 | 0.28 | 0.00 | 0.00 | 0.01 | 0.00 | 0.00 | 0.00 | 0.00 | 0.965 | 0.001 | 0.10 | 39.7 |
| 8.2 | 0.85 | 0.63 | 2.86 | 0.00 | 0.21 | 0.00 | 0.00 | 0.00 | 0.00 | 0.00 | 0.00 | 0.00 | 1.201 | 0.000 | 0.01 | 2.7 |
| 8.3 | 1.23 | 1.06 | 3.02 | 0.00 | 0.16 | 0.00 | 0.02 | 0.02 | 0.02 | 0.00 | 0.00 | 0.00 | 1.330 | 0.008 | 0.71 | 2.5 |
| 8.4 | 1.53 | 1.25 | 3.13 | 0.00 | 0.14 | 0.00 | 0.06 | 0.10 | 0.13 | 0.00 | -0.04 | 0.00 | 1.405 | 0.035 | 2.99 | 3.1 |
| 8.5 | 1.72 | 1.59 | 3.32 | 0.00 | 0.20 | 0.00 | 0.19 | 0.10 | 0.15 | 0.00 | -0.07 | 0.00 | 1.487 | 0.049 | 4.26 | 3.9 |
| 8.6 | 2.02 | 1.72 | 3.71 | 0.01 | 0.23 | 0.00 | 0.24 | 0.18 | 0.29 | 0.00 | 0.04 | 0.00 | 1.577 | 0.074 | 6.49 | 5.0 |
| 8.7 | 1.73 | 1.79 | 3.62 | 0.00 | 0.15 | 0.00 | 0.52 | 0.33 | 0.53 | 0.00 | -0.01 | 0.00 | 1.551 | 0.149 | 13.13 | 5.0 |
| 8.8 | 2.01 | 1.93 | 4.06 | 0.00 | 0.16 | 0.00 | 0.49 | 0.32 | 0.46 | -0.01 | -0.06 | 0.01 | 1.638 | 0.130 | 11.57 | 6.0 |
| 8.9 | 1.85 | 1.79 | 4.85 | 0.00 | 0.32 | 0.00 | 0.85 | 0.56 | 0.70 | 0.02 | 0.04 | 0.01 | 1.695 | 0.208 | 18.78 | 7.2 |
| 9.0 | 1.64 | 1.89 | 7.17 | -0.01 | 0.72 | 0.00 | 0.61 | 0.31 | 2.19 | 0.00 | 0.39 | -0.01 | 1.908 | 0.272 | 24.81 | 9.1 |
| 9.1 | 1.73 | 1.82 | 2.00 | 0.00 | -0.36 | 0.00 | 0.66 | 0.70 | 9.67 | 0.00 | 1.38 | -0.01 | 1.727 | 1.065 | 98.24 | 15.0 |
| 9.2 | 1.74 | 1.84 | 1.83 | 0.00 | -0.49 | -0.01 | 0.52 | 0.32 | 7.25 | 0.00 | 0.59 | 0.01 | 1.589 | 0.849 | 79.14 | 12.8 |
| 9.3 | 2.18 | 2.43 | -3.32 | 0.00 | -0.62 | 0.00 | 0.60 | 0.83 | 2.49 | 0.01 | -0.10 | 0.00 | 0.950 | 0.689 | 64.91 | 23.9 |
| 9.4 | 1.88 | 1.63 | -0.53 | -0.01 | -0.38 | -0.01 | 0.81 | 0.96 | 0.66 | -0.01 | 0.03 | -0.01 | 1.067 | 0.380 | 36.20 | 16.8 |
| 9.5 | 2.01 | 1.64 | 0.53 | 0.02 | -0.54 | -0.01 | 0.90 | 0.87 | 0.68 | 0.01 | -0.37 | 0.00 | 1.226 | 0.332 | 31.98 | 5.5 |
| 9.6 | 1.76 | 1.43 | 0.49 | -0.01 | -0.14 | 0.01 | 0.76 | 0.59 | 0.68 | 0.01 | -0.32 | 0.00 | 1.147 | 0.296 | 28.83 | 3.6 |
| 9.7 | 1.84 | 1.69 | 0.96 | 0.00 | -0.10 | 0.00 | 0.69 | 0.39 | 0.61 | 0.00 | -0.33 | 0.00 | 1.244 | 0.226 | 22.20 | 2.4 |
| 9.8 | 1.76 | 1.84 | 1.10 | 0.00 | -0.02 | 0.00 | 0.60 | 0.35 | 0.48 | 0.00 | -0.18 | 0.00 | 1.266 | 0.189 | 18.76 | 2.3 |
| 9.9 | 1.67 | 2.05 | 1.14 | 0.00 | 0.10 | 0.00 | 0.52 | 0.38 | 0.31 | -0.01 | -0.08 | 0.00 | 1.283 | 0.157 | 15.80 | 2.2 |
| 10.0 | 1.93 | 2.11 | 1.46 | 0.00 | 0.03 | 0.00 | 0.67 | 0.54 | 0.41 | -0.01 | -0.21 | 0.00 | 1.369 | 0.197 | 19.98 | 3.2 |
| 10.1 | 1.93 | 2.05 | 1.61 | 0.00 | -0.07 | 0.00 | 0.70 | 0.55 | 0.40 | 0.00 | -0.21 | 0.00 | 1.379 | 0.200 | 20.45 | 3.3 |
| 10.2 | 1.91 | 2.14 | 1.72 | 0.00 | 0.05 | 0.00 | 0.67 | 0.79 | 0.48 | 0.00 | -0.22 | 0.00 | 1.406 | 0.230 | 23.79 | 3.8 |
| 10.3 | 1.80 | 2.25 | 1.75 | 0.01 | 0.11 | 0.01 | 0.49 | 1.16 | 0.56 | 0.00 | -0.10 | -0.01 | 1.415 | 0.261 | 27.20 | 4.2 |
| 10.4 | 1.85 | 1.83 | 1.47 | -0.01 | 0.17 | 0.00 | 0.65 | 1.13 | 0.83 | 0.00 | -0.15 | 0.00 | 1.349 | 0.323 | 34.02 | 4.2 |
| 10.5 | 1.65 | 1.62 | 1.47 | 0.01 | 0.29 | 0.01 | 0.98 | 1.28 | 0.52 | 0.01 | -0.18 | 0.00 | 1.306 | 0.355 | 37.81 | 4.3 |
| 10.6 | 1.46 | 1.27 | 1.33 | -0.01 | 0.32 | 0.00 | 0.96 | 0.90 | 0.58 | -0.01 | -0.11 | 0.00 | 1.211 | 0.336 | 36.09 | 3.4 |
| 10.7 | 1.31 | 1.33 | 1.53 | 0.01 | 0.24 | 0.01 | 0.62 | 0.71 | 0.33 | 0.00 | 0.01 | -0.01 | 1.201 | 0.230 | 24.96 | 2.1 |
| 10.8 | 1.35 | 1.46 | 1.65 | 0.00 | 0.04 | 0.00 | 0.72 | 0.89 | 0.53 | -0.01 | 0.15 | -0.01 | 1.252 | 0.286 | 31.25 | 2.9 |
| 10.9 | 1.63 | 1.35 | 1.81 | 0.00 | 0.11 | 0.00 | 0.46 | 0.60 | 0.52 | 0.00 | 0.04 | 0.01 | 1.280 | 0.205 | 22.68 | 2.4 |
| 11.0 | 1.59 | 1.34 | 1.38 | -0.01 | 0.06 | 0.01 | 0.54 | 0.48 | 0.46 | 0.00 | 0.18 | -0.01 | 1.216 | 0.203 | 22.68 | 1.8 |
| 11.1 | 1.62 | 1.46 | 1.65 | 0.00 | -0.04 | 0.00 | 0.63 | 0.26 | 0.36 | 0.00 | -0.05 | 0.00 | 1.266 | 0.164 | 18.44 | 2.0 |
| 11.2 | 1.40 | 1.64 | 1.82 | 0.01 | 0.11 | 0.00 | 0.32 | 0.22 | 0.22 | 0.00 | 0.01 | 0.00 | 1.277 | 0.100 | 11.30 | 1.7 |
| 11.3 | 1.64 | 1.54 | 1.97 | 0.00 | 0.24 | 0.01 | 0.53 | 0.17 | 1.20 | 0.00 | -0.40 | 0.01 | 1.332 | 0.236 | 27.06 | 3.5 |
| 11.4 | 1.58 | 1.59 | 1.67 | 0.00 | 0.18 | 0.00 | 0.20 | 0.19 | 0.35 | 0.00 | 0.19 | 0.00 | 1.272 | 0.098 | 11.28 | 1.7 |
| 11.5 | 1.83 | 1.83 | 1.95 | 0.00 | 0.15 | 0.00 | 0.22 | 0.15 | 0.48 | 0.00 | 0.23 | 0.00 | 1.371 | 0.103 | 12.03 | 2.7 |
| 11.6 | 1.93 | 1.97 | 1.95 | 0.00 | 0.09 | 0.00 | 0.27 | 0.19 | 0.42 | 0.00 | 0.22 | 0.00 | 1.400 | 0.105 | 12.35 | 3.0 |
| 11.7 | 1.98 | 2.10 | 1.98 | 0.00 | -0.02 | 0.00 | 0.30 | 0.24 | 0.42 | 0.00 | 0.21 | 0.00 | 1.426 | 0.112 | 13.29 | 3.4 |
| 11.8 | 2.15 | 2.25 | 2.07 | 0.00 | -0.11 | 0.00 | 0.41 | 0.24 | 0.45 | 0.00 | 0.11 | 0.00 | 1.474 | 0.125 | 14.96 | 4.0 |
| 11.9 | 2.05 | 2.88 | 2.15 | 0.00 | 0.05 | 0.00 | 0.51 | 0.56 | 0.56 | 0.00 | -0.02 | 0.00 | 1.547 | 0.176 | 21.18 | 5.1 |
| 12.0 | 1.86 | 1.67 | 1.89 | 0.01 | -0.06 | 0.00 | 0.85 | 1.27 | 0.85 | 0.01 | 0.04 | -0.01 | 1.390 | 0.356 | 43.31 | 4.9 |
| 12.1 | 1.88 | 2.05 | 2.13 | 0.00 | -0.03 | 0.00 | 0.45 | 0.86 | 0.62 | 0.00 | 0.04 | 0.00 | 1.438 | 0.223 | 27.40 | 4.1 |
| 12.2 | 1.75 | 1.28 | 1.97 | 0.00 | 0.05 | 0.01 | 0.52 | 0.90 | 0.97 | 0.01 | 0.09 | 0.01 | 1.325 | 0.300 | 37.07 | 3.8 |
| 12.3 | 2.02 | 1.66 | 2.26 | 0.00 | 0.09 | 0.00 | 0.34 | 0.32 | 0.76 | 0.00 | 0.06 | 0.00 | 1.417 | 0.167 | 20.76 | 3.5 |
| 12.4 | 2.12 | 1.90 | 2.18 | 0.00 | 0.08 | 0.00 | 0.53 | 0.38 | 1.42 | 0.00 | 0.21 | 0.00 | 1.462 | 0.266 | 33.37 | 4.9 |
| 12.5 | 2.21 | 2.12 | 2.01 | 0.01 | 0.01 | 0.01 | 0.70 | 0.49 | 2.34 | 0.00 | 0.61 | 0.00 | 1.505 | 0.390 | 49.44 | 7.2 |
| 12.6 | 2.01 | 2.06 | 1.13 | 0.00 | -0.33 | 0.00 | 0.60 | 0.51 | 1.04 | 0.00 | 0.06 | -0.01 | 1.344 | 0.267 | 34.12 | 4.3 |
| 12.7 | 2.15 | 2.29 | 1.29 | 0.00 | -0.24 | 0.00 | 0.54 | 0.57 | 0.61 | -0.01 | 0.02 | -0.01 | 1.398 | 0.205 | 26.44 | 3.8 |
| 12.8 | 2.23 | 1.96 | 1.42 | 0.00 | -0.28 | 0.00 | 0.65 | 0.87 | 0.69 | 0.00 | -0.15 | 0.01 | 1.393 | 0.264 | 34.31 | 4.0 |
| 12.9 | 2.83 | 1.93 | 1.57 | 0.02 | -0.22 | -0.01 | 1.30 | 0.67 | 0.55 | 0.02 | -0.13 | 0.00 | 1.479 | 0.284 | 37.10 | 5.0 |
| 13.0 | 1.90 | 2.22 | 1.64 | 0.01 | -0.04 | 0.00 | 1.09 | 0.68 | 0.59 | 0.01 | -0.23 | -0.01 | 1.413 | 0.279 | 36.72 | 4.4 |
| 13.1 | 2.38 | 2.20 | 1.82 | 0.00 | -0.07 | 0.00 | 0.79 | 0.76 | 0.58 | 0.01 | -0.15 | 0.00 | 1.480 | 0.239 | 31.78 | 4.6 |
| 13.2 | 2.31 | 2.48 | 1.49 | 0.01 | 0.13 | 0.00 | 1.08 | 0.91 | 0.77 | -0.02 | -0.13 | 0.01 | 1.480 | 0.310 | 41.50 | 5.4 |
| 13.3 | 1.49 | 1.98 | 1.61 | -0.04 | 0.08 | 0.00 | 1.86 | 1.37 | 0.50 | 0.02 | 0.09 | 0.00 | 1.377 | 0.452 | 60.97 | 6.3 |
| 13.4 | 1.42 | 1.41 | 1.71 | -0.01 | -0.04 | 0.00 | 1.07 | 1.29 | 0.52 | 0.01 | 0.01 | 0.00 | 1.285 | 0.374 | 50.81 | 4.5 |
| 13.5 | 1.63 | 1.54 | 1.82 | 0.03 | 0.00 | 0.00 | 0.96 | 1.08 | 0.51 | -0.01 | 0.00 | 0.00 | 1.328 | 0.321 | 43.96 | 4.0 |
| 13.6 | 1.51 | 1.49 | 1.82 | 0.02 | -0.10 | -0.01 | 0.83 | 0.91 | 0.61 | 0.02 | -0.08 | -0.01 | 1.303 | 0.302 | 41.58 | 3.5 |
| 13.7 | 1.50 | 1.56 | 1.83 | 0.00 | -0.03 | 0.00 | 0.74 | 0.75 | 0.57 | 0.00 | -0.09 | 0.00 | 1.303 | 0.264 | 36.62 | 3.1 |
| 13.8 | 1.65 | 1.74 | 1.87 | 0.00 | 0.02 | 0.00 | 0.76 | 0.77 | 0.59 | 0.00 | -0.11 | 0.01 | 1.349 | 0.262 | 36.71 | 3.5 |
| 13.9 | 1.54 | 1.52 | 1.92 | 0.00 | 0.04 | 0.00 | 0.68 | 0.83 | 0.58 | 0.01 | -0.05 | -0.01 | 1.315 | 0.265 | 37.31 | 3.2 |
| 14.0 | 1.73 | 1.71 | 1.92 | 0.00 | 0.04 | 0.00 | 0.74 | 0.83 | 0.78 | 0.00 | -0.04 | 0.00 | 1.367 | 0.286 | 40.61 | 3.8 |
| 14.1 | 1.79 | 1.65 | 1.92 | 0.00 | -0.02 | 0.00 | 0.69 | 0.74 | 0.68 | -0.01 | -0.03 | 0.00 | 1.362 | 0.258 | 36.91 | 3.5 |
| 14.2 | 1.71 | 1.67 | 1.90 | 0.01 | 0.06 | 0.00 | 0.86 | 0.77 | 0.76 | 0.01 | -0.15 | 0.00 | 1.358 | 0.293 | 42.23 | 3.8 |
| 14.3 | 1.79 | 1.63 | 1.96 | 0.00 | 0.04 | 0.00 | 0.90 | 0.81 | 0.90 | 0.00 | -0.09 | 0.00 | 1.376 | 0.316 | 45.86 | 4.2 |
| 14.4 | 1.85 | 1.73 | 1.85 | -0.01 | -0.05 | 0.00 | 0.82 | 0.73 | 0.76 | 0.00 | -0.07 | 0.00 | 1.375 | 0.280 | 40.90 | 3.8 |
| 14.5 | 1.81 | 1.50 | 1.89 | 0.00 | 0.00 | 0.00 | 0.93 | 0.84 | 0.86 | -0.01 | -0.18 | 0.01 | 1.355 | 0.323 | 47.46 | 4.2 |
| 14.6 | 1.69 | 1.65 | 1.79 | 0.00 | 0.09 | 0.00 | 0.80 | 0.71 | 0.93 | 0.01 | -0.10 | 0.00 | 1.342 | 0.303 | 44.85 | 3.8 |
| 14.7 | 1.63 | 1.71 | 1.77 | 0.00 | 0.13 | 0.00 | 0.89 | 0.64 | 0.88 | 0.00 | -0.14 | 0.00 | 1.339 | 0.300 | 44.74 | 3.8 |
| 14.8 | 1.67 | 1.72 | 1.82 | 0.00 | 0.14 | 0.00 | 0.68 | 0.64 | 0.82 | 0.00 | -0.01 | 0.00 | 1.345 | 0.265 | 39.69 | 3.4 |
| 14.9 | 1.77 | 1.83 | 1.78 | 0.00 | 0.14 | 0.00 | 0.69 | 0.69 | 0.89 | 0.00 | -0.01 | 0.00 | 1.367 | 0.277 | 41.81 | 3.7 |
| 15.0 | 1.78 | 1.78 | 1.80 | 0.01 | 0.11 | 0.00 | 0.67 | 0.68 | 0.66 | 0.00 | 0.02 | 0.00 | 1.360 | 0.246 | 37.47 | 3.4 |
| 15.1 | 1.86 | 1.83 | 2.00 | 0.00 | 0.15 | 0.00 | 0.65 | 0.68 | 0.77 | 0.00 | 0.04 | 0.00 | 1.400 | 0.250 | 38.28 | 3.8 |
| 15.2 | 1.98 | 1.93 | 2.05 | 0.00 | 0.15 | 0.00 | 0.68 | 0.63 | 0.78 | 0.00 | 0.05 | 0.00 | 1.431 | 0.244 | 37.52 | 4.1 |
| 15.3 | 2.00 | 1.91 | 2.00 | 0.00 | 0.11 | 0.00 | 0.75 | 0.67 | 0.78 | 0.00 | 0.06 | 0.00 | 1.427 | 0.257 | 39.78 | 4.2 |
| 15.4 | 1.92 | 1.91 | 2.07 | 0.01 | 0.08 | 0.00 | 0.84 | 0.64 | 0.82 | 0.00 | 0.05 | 0.00 | 1.428 | 0.269 | 41.95 | 4.3 |
| 15.5 | 1.97 | 2.08 | 2.17 | 0.00 | 0.10 | -0.01 | 0.89 | 0.71 | 1.13 | 0.00 | 0.11 | 0.00 | 1.473 | 0.309 | 48.57 | 5.2 |
| 15.6 | 1.97 | 2.07 | 1.89 | 0.00 | 0.04 | 0.00 | 0.92 | 0.76 | 1.25 | 0.00 | 0.18 | 0.00 | 1.445 | 0.337 | 53.34 | 5.2 |
| 15.7 | 1.88 | 2.09 | 1.85 | 0.00 | 0.03 | 0.00 | 1.10 | 0.85 | 1.26 | 0.00 | 0.19 | 0.00 | 1.442 | 0.370 | 58.92 | 5.6 |
| 15.8 | 2.05 | 2.25 | 1.85 | 0.00 | 0.05 | 0.01 | 0.95 | 0.92 | 1.19 | 0.00 | 0.09 | 0.00 | 1.473 | 0.346 | 55.47 | 5.6 |
| 15.9 | 2.18 | 2.27 | 1.99 | 0.00 | 0.06 | 0.00 | 1.16 | 1.29 | 1.35 | -0.01 | 0.19 | -0.01 | 1.523 | 0.417 | 67.14 | 6.9 |
| 16.0 | 1.75 | 2.13 | 1.79 | 0.01 | -0.07 | 0.00 | 1.31 | 1.47 | 1.24 | 0.02 | 0.14 | 0.01 | 1.450 | 0.461 | 74.84 | 6.7 |
| 16.1 | 1.91 | 2.00 | 1.81 | -0.01 | -0.06 | 0.00 | 1.25 | 1.68 | 1.28 | -0.01 | 0.06 | 0.01 | 1.461 | 0.479 | 78.15 | 7.0 |
| 16.2 | 1.69 | 1.93 | 1.88 | 0.00 | -0.15 | 0.00 | 1.17 | 1.60 | 1.18 | 0.00 | 0.01 | 0.00 | 1.431 | 0.461 | 75.71 | 6.5 |
| 16.3 | 1.75 | 1.61 | 1.60 | 0.00 | -0.09 | 0.00 | 1.31 | 1.13 | 1.29 | 0.00 | 0.12 | 0.00 | 1.364 | 0.456 | 75.28 | 5.9 |
| 16.4 | 1.54 | 1.58 | 1.60 | -0.01 | -0.11 | 0.00 | 1.20 | 1.27 | 1.16 | 0.01 | 0.02 | -0.02 | 1.334 | 0.454 | 75.39 | 5.6 |
| 16.5 | 1.65 | 1.70 | 1.69 | 0.00 | -0.06 | 0.00 | 1.05 | 1.21 | 1.05 | 0.00 | -0.01 | 0.00 | 1.359 | 0.407 | 68.04 | 5.1 |
| 16.6 | 1.73 | 1.58 | 1.63 | 0.00 | -0.07 | 0.00 | 1.12 | 1.22 | 1.13 | 0.00 | 0.02 | 0.00 | 1.354 | 0.428 | 72.06 | 5.4 |
| 16.7 | 1.70 | 1.56 | 1.67 | -0.01 | -0.01 | 0.00 | 1.09 | 1.11 | 1.07 | 0.00 | -0.01 | 0.00 | 1.345 | 0.406 | 68.74 | 5.0 |
| 16.8 | 1.71 | 1.60 | 1.80 | 0.00 | -0.09 | 0.00 | 1.16 | 1.20 | 1.19 | -0.01 | -0.02 | 0.00 | 1.374 | 0.430 | 73.21 | 5.6 |
| 16.9 | 1.71 | 1.61 | 1.70 | 0.00 | -0.07 | 0.00 | 1.23 | 1.26 | 1.08 | 0.00 | -0.05 | 0.00 | 1.364 | 0.436 | 74.68 | 5.6 |
| 17.0 | 1.64 | 1.47 | 1.73 | 0.00 | 0.02 | 0.01 | 1.21 | 1.17 | 1.26 | 0.01 | -0.04 | 0.01 | 1.347 | 0.450 | 77.54 | 5.7 |
| 17.1 | 1.59 | 1.50 | 1.61 | 0.00 | -0.01 | 0.00 | 1.20 | 1.12 | 1.11 | 0.00 | -0.04 | 0.00 | 1.324 | 0.431 | 74.73 | 5.2 |
| 17.2 | 1.66 | 1.47 | 1.82 | -0.01 | 0.10 | 0.00 | 1.19 | 1.09 | 1.06 | 0.00 | -0.06 | 0.00 | 1.349 | 0.413 | 71.98 | 5.2 |
| 17.3 | 1.63 | 1.47 | 1.94 | 0.00 | 0.05 | 0.00 | 1.15 | 0.98 | 1.13 | 0.00 | -0.02 | 0.01 | 1.356 | 0.400 | 70.20 | 5.1 |
| 17.4 | 1.71 | 1.54 | 2.35 | 0.01 | 0.16 | 0.00 | 1.31 | 1.13 | 1.37 | 0.00 | -0.03 | 0.00 | 1.436 | 0.441 | 77.78 | 6.4 |
| 17.5 | 1.69 | 1.67 | 1.20 | 0.00 | 0.04 | 0.00 | 1.41 | 1.15 | 2.38 | -0.01 | 0.33 | -0.01 | 1.371 | 0.601 | 106.63 | 8.6 |
| 18.0 | 1.40 | 1.46 | 1.23 | 0.00 | -0.04 | 0.01 | 1.27 | 1.29 | 1.50 | 0.00 | 0.05 | 0.00 | 1.281 | 0.529 | 96.47 | 6.6 |
| 18.5 | 1.59 | 1.58 | 1.22 | 0.00 | -0.08 | 0.00 | 1.08 | 1.13 | 1.12 | 0.00 | -0.02 | 0.00 | 1.285 | 0.432 | 80.99 | 5.0 |
| 19.0 | 1.35 | 1.55 | 1.24 | 0.00 | -0.01 | -0.01 | 1.40 | 1.43 | 1.34 | 0.00 | -0.03 | 0.00 | 1.292 | 0.538 | 103.66 | 6.8 |
| 19.5 | 1.34 | 1.32 | 1.27 | 0.00 | -0.05 | 0.00 | 1.45 | 1.34 | 1.27 | 0.01 | 0.03 | 0.00 | 1.263 | 0.536 | 105.95 | 6.6 |
| 20.0 | 1.31 | 1.34 | 1.12 | 0.00 | 0.01 | 0.01 | 1.40 | 1.39 | 1.29 | 0.00 | -0.05 | -0.01 | 1.247 | 0.546 | 110.58 | 6.7 |
| 20.5 | 1.10 | 1.07 | 1.00 | 0.00 | 0.05 | 0.00 | 1.40 | 1.40 | 1.26 | 0.00 | -0.10 | 0.00 | 1.178 | 0.575 | 119.45 | 7.1 |
| 21.0 | 0.90 | 0.91 | 0.94 | 0.00 | -0.02 | 0.00 | 1.39 | 1.41 | 1.29 | 0.00 | 0.03 | 0.00 | 1.131 | 0.602 | 128.03 | 7.7 |
| 21.5 | 0.78 | 0.90 | 0.87 | 0.00 | -0.02 | 0.00 | 1.36 | 1.32 | 1.22 | 0.00 | -0.04 | 0.00 | 1.096 | 0.592 | 128.96 | 7.6 |
| 22.0 | 0.81 | 0.73 | 0.77 | 0.01 | 0.06 | 0.00 | 1.30 | 1.37 | 1.31 | -0.01 | -0.04 | 0.00 | 1.074 | 0.617 | 137.69 | 8.3 |
| 22.5 | 0.77 | 0.77 | 0.74 | 0.00 | 0.07 | 0.00 | 1.42 | 1.26 | 1.28 | 0.01 | 0.02 | 0.01 | 1.069 | 0.618 | 140.97 | 8.3 |
| 23.0 | 0.63 | 0.58 | 0.63 | 0.00 | 0.06 | 0.00 | 1.24 | 1.26 | 1.15 | 0.00 | 0.10 | -0.01 | 0.994 | 0.611 | 142.40 | 8.6 |
| 23.5 | 0.44 | 0.46 | 0.41 | 0.00 | -0.03 | 0.00 | 1.19 | 1.20 | 1.07 | 0.00 | 0.03 | 0.00 | 0.915 | 0.631 | 150.24 | 10.0 |
| 24.0 | 0.42 | 0.38 | 0.49 | 0.00 | -0.07 | 0.00 | 1.18 | 1.12 | 0.94 | 0.00 | -0.02 | 0.00 | 0.893 | 0.606 | 147.36 | 9.6 |
| 24.5 | 0.42 | 0.33 | 0.39 | 0.00 | -0.02 | 0.00 | 0.95 | 0.94 | 0.88 | 0.00 | 0.01 | 0.00 | 0.830 | 0.556 | 138.16 | 9.3 |
| 25.0 | 0.35 | 0.42 | 0.43 | 0.00 | -0.03 | 0.00 | 0.87 | 0.77 | 0.73 | 0.00 | 0.02 | 0.00 | 0.799 | 0.491 | 124.50 | 8.1 |

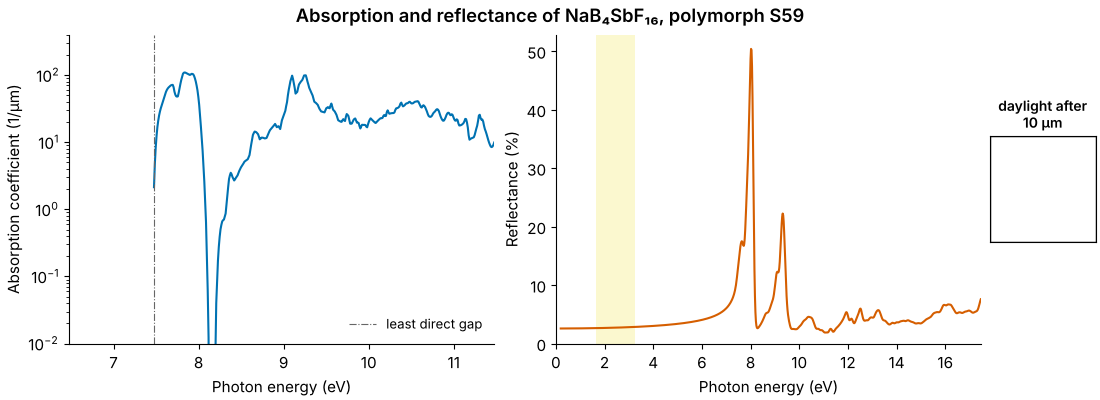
The absorption coefficient of the mean permittivity (left), and the reflectance face on as a mean over polarisations, smoothed by 0.05 eV (middle), moved up by 1.02 eV to HSE06's gap. Yellow marks the visible range. The square is the colour of daylight after 10 µm of the crystal, with no loss to reflection.

Daylight that has passed 10 µm of the crystal has the CIELAB coordinates L* 100, a* 0, b* 0, which is colourless. With no shift it has L* 100, a* 0, b* 0, which is colourless. Daylight and the eye are the CIE's standards, D65 and the observer of 1931.

These are the most prominent peaks of the mean ε₂ between bands below 17 eV, after smoothing by 0.1 eV. The shares are those of the transitions within 0.25 eV of each, by the shells on which they start and end.

| Energy (eV) | ε₂ | Largest shares |
| --- | --- | --- |
| 7.78 | 3.21 | F p → Sb p 43%, Sb s → Sb p 17% and F p → F p 13% |
| 9.16 | 2.25 | F p → Sb p 44% and F p → F p 16% |
| 10.46 | 0.91 | F p → Sb p 57% and F p → F p 21% |
| 12.50 | 0.81 | F p → Sb p 27%, F p → F p 24% and F p → B p 16% |
| 13.28 | 1.04 | F p → B p 33%, F p → F p 29% and F p → Sb p 11% |

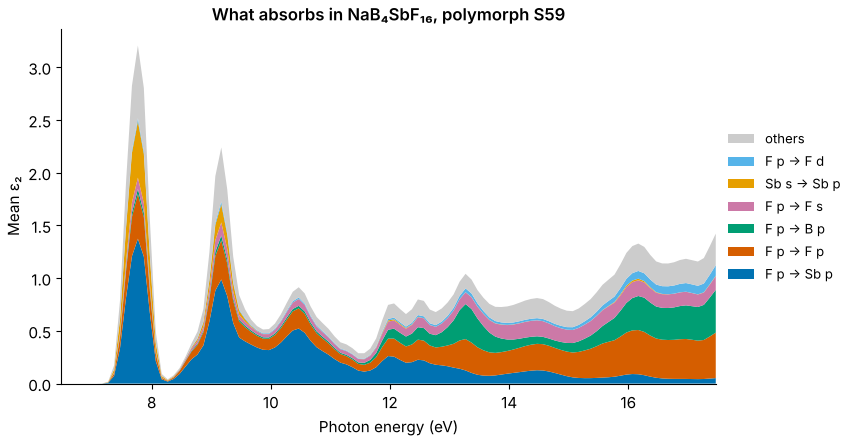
The mean ε₂, moved up by 1.02 eV to HSE06's gap, smoothed by 0.1 eV and split by the shells on which its transitions start and end. The shares are those at the coarser mesh's points, by the states' weights in the atoms' spheres.

#### Energy loss and films

A fast electron loses energy in proportion to −Im(1/ε), which peaks at a plasmon, where ε₁ passes through zero. A peak at which ε₁ stays far from zero comes from transitions between bands, and the main plasmon can lie above the range shown. Local fields, which are left out, move such peaks, and transitions above 30 eV count here only by their static part. The curve is highest near the end of its range, and isn't reliable there, since local fields can damp such a rise strongly and the calculated bands are running out.

A free-standing film of thickness d passes the share |(1 − r²) e^(iδ) / (1 − r² e^(2iδ))|² of the light, with r = (√ε − 1)/(√ε + 1) and δ = 2π √ε d/λ. The table gives it in %, for the mean permittivity.

| Wavelength (nm) | 50 nm | 200 nm | 1000 nm |
| --- | --- | --- | --- |
| 193 | 93.5 | 93.5 | 100.0 |
| 248 | 88.1 | 90.1 | 91.1 |
| 355 | 90.1 | 89.8 | 99.6 |
| 405 | 91.5 | 90.5 | 99.4 |
| 486 | 93.3 | 97.7 | 94.4 |
| 589 | 95.1 | 99.7 | 93.9 |
| 656 | 95.9 | 97.7 | 95.1 |
| 1064 | 98.3 | 90.1 | 91.0 |
| 1550 | 99.2 | 91.8 | 95.9 |
| 2500 | 99.7 | 95.7 | 98.8 |

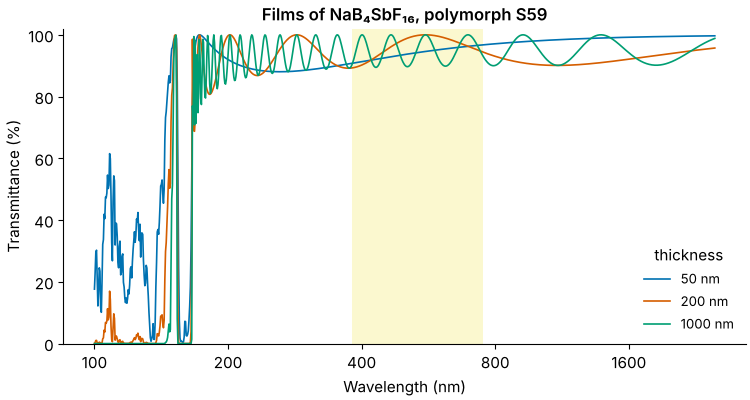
The transmittance of free-standing films of fine grains, with their interference fringes, moved up by 1.02 eV to HSE06's gap. Yellow marks the visible range.

#### Refractive index

Under the gap the principal indices are the roots of the tensor's eigenvalues, and the birefringence is the greatest less the least. The lattice's part, which lowers the index in the infrared, is left out.

| Wavelength (nm) | Least | Middle | Greatest | Mean | Birefringence |
| --- | --- | --- | --- | --- | --- |
| 193 | 1.468 | 1.579 | 1.581 | 1.543 | 0.113 |
| 248 | 1.416 | 1.466 | 1.468 | 1.450 | 0.052 |
| 355 | 1.387 | 1.421 | 1.422 | 1.410 | 0.036 |
| 405 | 1.381 | 1.413 | 1.415 | 1.403 | 0.033 |
| 486 | 1.376 | 1.406 | 1.407 | 1.396 | 0.031 |
| 589 | 1.372 | 1.401 | 1.402 | 1.392 | 0.030 |
| 656 | 1.371 | 1.399 | 1.400 | 1.390 | 0.030 |
| 1064 | 1.367 | 1.394 | 1.395 | 1.385 | 0.028 |
| 1550 | 1.366 | 1.392 | 1.394 | 1.384 | 0.028 |
| 2500 | 1.365 | 1.391 | 1.393 | 1.383 | 0.028 |
| 5000 | 1.365 | 1.391 | 1.392 | 1.383 | 0.028 |

The Abbe number is (n₅₈₉ − 1)/(n₄₈₆ − n₆₅₆) = 0.3917/0.00638 = 61. Infrared phonons and excitons, which are missing, would both lower it.

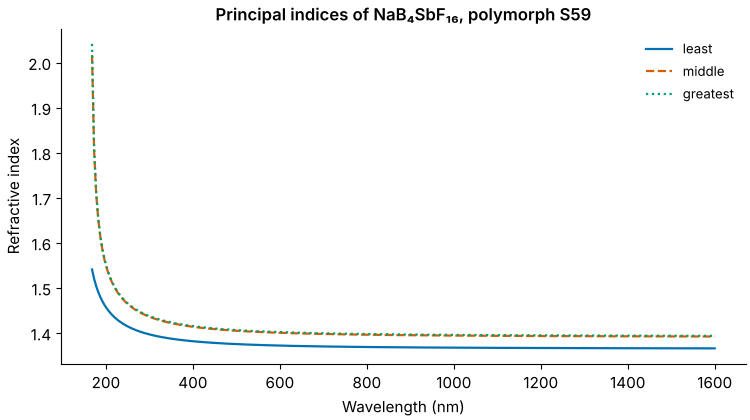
The three principal refractive indices where the crystal doesn't absorb by direct transitions, moved up by 1.02 eV to HSE06's gap. The lattice's part is left out.

Up to 5.61 eV the mean permittivity fits Sellmeier's form n² = 1.4875 + 0.4247 λ²/(λ² − 0.01905), with λ in µm, and misses by 3.4e-04 as a root mean square. From it come the group index, n − λ dn/dλ, and the dispersion of the group velocity, λ³/(2πc²) d²n/dλ². The lattice's part, which turns the dispersion negative in the infrared, is left out.

| Wavelength (nm) | Index | Group index | Dispersion (fs²/mm) |
| --- | --- | --- | --- |
| 248 | 1.450 | 1.641 | 390 |
| 355 | 1.410 | 1.473 | 146 |
| 405 | 1.403 | 1.448 | 113 |
| 486 | 1.396 | 1.425 | 83 |
| 589 | 1.392 | 1.410 | 63 |
| 656 | 1.390 | 1.405 | 55 |
| 1064 | 1.385 | 1.391 | 31 |
| 1550 | 1.384 | 1.387 | 21 |
| 2500 | 1.383 | 1.384 | 13 |

#### Excitons

The band structure's run gave the edges' curvatures along x, y and z, as inverse masses in units of the free electron's: 0.315, -0.021, 0.026 for holes and 0.451, 0.010, 0.016 for electrons. Their means are 0.107 and 0.159, so the reduced mass is μ = 1/(0.107 + 0.159) = 3.764. With the electronic permittivity ε = 1.91, the hydrogen model binds an exciton by 13.606 eV × μ/ε² = 14012 meV, at a radius of 0.529 Å × ε/μ = 0.3 Å. That radius is under 8 Å, the least at which the model is trusted here, so the number only says that the exciton is tightly bound.

#### Error bars

Each value was found again from the coarser mesh's spectrum, and with the gap raised by its own error bar. Its error bar is the root of the sum of the two changes' squares. That covers the sampling of the Brillouin zone alone. The last column has each value with r²SCAN+rVV10's own gap, and so shows how much it hangs on the functional. Neither covers excitons, local fields or the lattice's motion.

|  | Finer mesh | Coarser mesh | Gap raised by its error bar | ± | With no shift |
| --- | --- | --- | --- | --- | --- |
| Mean electronic permittivity after the shift | 1.912 | 1.911 | 1.911 | 0.001 | 1.982 |
| Least principal permittivity | 1.863 | 1.860 | 1.862 | 0.003 | 1.925 |
| Greatest principal permittivity | 1.939 | 1.940 | 1.938 | 0.002 | 2.013 |
| Mean index at 589 nm | 1.3917 | 1.3913 | 1.3914 | 0.0005 | 1.4204 |
| Birefringence at 589 nm without local fields | 0.0300 | 0.0319 | 0.0300 | 0.0018 | 0.0356 |
| Abbe number | 61.4 | 61.1 | 61.6 | 0.3 | 46.7 |
| Energy at which absorption first reaches 1 per µm (eV) | 7.476 | 7.521 | 7.487 | 0.047 | 6.458 |
| Absorption 0.5 eV above the least direct gap (1/µm) | 71.15 | 67.89 | 71.73 | 3.31 | 60.93 |
| Absorption 1 eV above the least direct gap (1/µm) | 3.67 | 3.38 | 3.67 | 0.29 | 3.22 |
| Reflectance at 589 nm (%) | 2.68 | 2.68 | 2.68 | 0.01 | 3.02 |

The error bar of HSE06's gaps is the 0.0116 eV between its two meshes, and covers the mesh alone.

#### Limits

The shift rests on HSE06. Another hybrid can give another gap, which the error bars don't cover.

The exciton's radius is too small for the hydrogen model, so its binding is only a rough size.

Local fields differ between the axes, so they can change the birefringence by far more than its error bar here. A self-consistent response to a field includes them, and this spectrum doesn't.



Further known sources of error: the limited number of empty bands.

## Carrier masses of NaB4SbF16 (S59)

The bands are VASP's, in r²SCAN, with a Hubbard U where the polymorph has one.

The values are those of state S59, which stands for the polymorph.

### The bands

The cell, in Å, is the one relaxed in r²SCAN+rVV10, with 44 atoms. Tensors below are in its Cartesian frame, directions in square brackets are the nearest short multiples of its vectors, within 8°, and k-points are fractions of its reciprocal vectors.

```
    6.7733     0.0025    -0.0431
   -0.0022     8.9371     0.0015
   -3.0636    -0.0031     8.8933
```

The density was found in r²SCAN without spin–orbit coupling, in VASP, with plane waves to 500 eV on a 4×3×3 mesh. rVV10, which serves the forces, is left out.

VASP printed these iterations, with the energy, its change and the residuals:

```
       N       E                     dE             d eps       ncg     rms          rms(c)
DAV:   1    -0.345997902846E+03   -0.34600E+03   -0.68730E+00 10430   0.196E+01    0.203E+00
DAV:   2    -0.346044957394E+03   -0.47055E-01   -0.11623E+00 12560   0.847E+00    0.123E+00
DAV:   3    -0.346035563336E+03    0.93941E-02   -0.12745E-01 13590   0.227E+00    0.569E-01
DAV:   4    -0.346037361404E+03   -0.17981E-02   -0.11093E-02 12460   0.829E-01    0.302E-01
DAV:   5    -0.346037046732E+03    0.31467E-03   -0.42539E-03 13020   0.416E-01    0.612E-02
DAV:   6    -0.346036743623E+03    0.30311E-03   -0.37416E-04  7740   0.204E-01    0.340E-02
DAV:   7    -0.346036613257E+03    0.13037E-03   -0.19289E-04  6900   0.162E-01    0.182E-02
DAV:   8    -0.346036562805E+03    0.50451E-04   -0.92599E-05  5340   0.148E-01    0.121E-02
DAV:   9    -0.346036566351E+03   -0.35456E-05   -0.67359E-05  5180   0.145E-01
   1 F= -.34603657E+03 E0= -.34603657E+03  d E =-.675690E-14
```

Transport needs the bands' slopes within a few kT of each edge, which a uniform mesh smooths over where a valley is narrow. So the levels were found on a 6×6×6 mesh. No band bends sharply enough near an edge to need a finer spacing there. The mesh has 112 distinct k-points. 15 valence and 4 conduction bands come within 1.2 eV of the edges, and BoltzTraP2 fitted each by a Fourier series that reaches 99 Å in real space. The density, the levels and the fit took 1513 s on 60 CPUs (AMD EPYC).

These are the levels in eV that VASP returned at those k-points, beginning with the nearest to either edge. V1 is the highest valence level and C1 the lowest conduction level.

| k | V3 | V2 | V1 | C1 | C2 | C3 |
| --- | --- | --- | --- | --- | --- | --- |
| (0.5, 0, 0.5) | −2.8397 | −2.1527 | −2.1030 | 4.3786 | 4.5601 | 4.6341 |
| (0.5, 0.167, 0.5) | −2.8456 | −2.1453 | −2.1024 | 4.3807 | 4.5223 | 4.6565 |
| (0.5, 0, 0.333) | −2.8372 | −2.1562 | −2.1055 | 4.3801 | 4.5563 | 4.6340 |
| (0.5, 0.333, 0.5) | −2.8615 | −2.1284 | −2.1039 | 4.3907 | 4.4634 | 4.6690 |
| (0.5, 0.167, −0.333) | −2.8436 | −2.1486 | −2.1049 | 4.3815 | 4.5190 | 4.6551 |
| (0.5, 0.167, 0.333) | −2.8436 | −2.1486 | −2.1049 | 4.3816 | 4.5190 | 4.6548 |
| (0.5, 0.333, 0.333) | −2.8603 | −2.1311 | −2.1061 | 4.3901 | 4.4606 | 4.6683 |
| (0.5, 0.333, −0.333) | −2.8602 | −2.1311 | −2.1061 | 4.3901 | 4.4606 | 4.6684 |
| (0.5, 0, 0.167) | −2.8332 | −2.1636 | −2.1106 | 4.3833 | 4.5482 | 4.6338 |
| (0.5, 0.167, 0.167) | −2.8401 | −2.1553 | −2.1097 | 4.3835 | 4.5119 | 4.6527 |
| (0.5, 0.167, −0.167) | −2.8401 | −2.1553 | −2.1097 | 4.3835 | 4.5119 | 4.6529 |
| (0.5, 0.167, 0) | −2.8389 | −2.1588 | −2.1120 | 4.3846 | 4.5082 | 4.6520 |
| (0.5, 0, 0) | −2.8316 | −2.1676 | −2.1131 | 4.3852 | 4.5439 | 4.6339 |
| (0.5, 0.333, 0.167) | −2.8581 | −2.1364 | −2.1105 | 4.3891 | 4.4547 | 4.6674 |
| (0.5, 0.333, −0.167) | −2.8580 | −2.1364 | −2.1105 | 4.3890 | 4.4547 | 4.6675 |
| (0.5, 0.333, 0) | −2.8572 | −2.1393 | −2.1127 | 4.3886 | 4.4516 | 4.6671 |
| (0.5, 0.5, 0.5) | −2.8792 | −2.1127 | −2.1121 | 4.4160 | 4.4175 | 4.6785 |
| (0.5, 0.5, 0.333) | −2.8788 | −2.1148 | −2.1142 | 4.4141 | 4.4156 | 4.6789 |
| (0.5, 0.5, 0.167) | −2.8779 | −2.1192 | −2.1186 | 4.4101 | 4.4117 | 4.6795 |
| (0.5, 0.5, 0) | −2.8775 | −2.1215 | −2.1209 | 4.4082 | 4.4098 | 4.6798 |
| (0.333, −0.167, −0.333) | −2.8450 | −2.1845 | −2.1279 | 4.4164 | 4.5343 | 4.6398 |
| (0.333, 0, −0.333) | −2.8375 | −2.1935 | −2.1280 | 4.4162 | 4.5745 | 4.6134 |
| (0.333, 0.167, −0.333) | −2.8449 | −2.1843 | −2.1280 | 4.4163 | 4.5346 | 4.6393 |
| (0.333, −0.167, 0.5) | −2.8485 | −2.1752 | −2.1295 | 4.4172 | 4.5385 | 4.6391 |
| (0.333, 0.167, 0.5) | −2.8485 | −2.1750 | −2.1296 | 4.4171 | 4.5388 | 4.6386 |
| (0.333, 0, 0.5) | −2.8425 | −2.1830 | −2.1303 | 4.4162 | 4.5783 | 4.6133 |
| (0.333, −0.333, 0.5) | −2.8642 | −2.1568 | −2.1304 | 4.4237 | 4.4847 | 4.6638 |
| (0.333, 0.333, 0.5) | −2.8642 | −2.1566 | −2.1307 | 4.4235 | 4.4850 | 4.6632 |
| (0.333, −0.333, −0.333) | −2.8638 | −2.1633 | −2.1309 | 4.4210 | 4.4801 | 4.6651 |
| (0.333, 0, −0.167) | −2.8339 | −2.2048 | −2.1310 | 4.4182 | 4.5678 | 4.6114 |
| (0.333, 0.333, −0.333) | −2.8638 | −2.1630 | −2.1311 | 4.4208 | 4.4804 | 4.6645 |
| (0.333, −0.167, −0.167) | −2.8418 | −2.1946 | −2.1311 | 4.4172 | 4.5284 | 4.6377 |
| (0.333, 0.167, −0.167) | −2.8418 | −2.1945 | −2.1312 | 4.4170 | 4.5287 | 4.6372 |
| (0.333, −0.333, 0.333) | −2.8623 | −2.1581 | −2.1339 | 4.4243 | 4.4840 | 4.6617 |
| (0.333, −0.167, 0.333) | −2.8468 | −2.1762 | −2.1340 | 4.4186 | 4.5369 | 4.6364 |
| (0.333, 0.167, 0.333) | −2.8468 | −2.1761 | −2.1342 | 4.4185 | 4.5372 | 4.6358 |
| (0.333, 0.333, 0.333) | −2.8624 | −2.1579 | −2.1342 | 4.4241 | 4.4843 | 4.6611 |
| (0.333, −0.333, −0.167) | −2.8621 | −2.1710 | −2.1347 | 4.4192 | 4.4746 | 4.6645 |
| (0.333, 0.333, −0.167) | −2.8621 | −2.1707 | −2.1350 | 4.4189 | 4.4749 | 4.6638 |
| (0.333, 0, 0.333) | −2.8408 | −2.1840 | −2.1353 | 4.4179 | 4.5756 | 4.6113 |
| (0.333, −0.167, 0) | −2.8411 | −2.1961 | −2.1353 | 4.4188 | 4.5264 | 4.6349 |
| (0.333, 0.167, 0) | −2.8411 | −2.1959 | −2.1354 | 4.4187 | 4.5267 | 4.6344 |
| (0.333, 0, 0) | −2.8333 | −2.2063 | −2.1356 | 4.4203 | 4.5647 | 4.6093 |
| (0.333, −0.167, 0.167) | −2.8428 | −2.1870 | −2.1366 | 4.4195 | 4.5308 | 4.6343 |
| (0.333, 0.167, 0.167) | −2.8428 | −2.1869 | −2.1367 | 4.4193 | 4.5311 | 4.6338 |
| (0.333, −0.333, 0.167) | −2.8605 | −2.1661 | −2.1375 | 4.4224 | 4.4784 | 4.6611 |
| (0.333, 0, 0.167) | −2.8360 | −2.1961 | −2.1376 | 4.4201 | 4.5687 | 4.6093 |
| (0.333, 0.333, 0.167) | −2.8605 | −2.1659 | −2.1377 | 4.4222 | 4.4786 | 4.6605 |
| (0.333, −0.333, 0) | −2.8608 | −2.1726 | −2.1379 | 4.4199 | 4.4736 | 4.6624 |
| (0.333, 0.333, 0) | −2.8608 | −2.1723 | −2.1382 | 4.4197 | 4.4739 | 4.6618 |
| (0.333, 0.5, 0.5) | −2.8807 | −2.1398 | −2.1392 | 4.4435 | 4.4450 | 4.6804 |
| (0.333, 0.5, 0.333) | −2.8789 | −2.1418 | −2.1412 | 4.4434 | 4.4450 | 4.6798 |
| (0.333, 0.5, −0.333) | −2.8832 | −2.1429 | −2.1423 | 4.4394 | 4.4410 | 4.6813 |
| (0.333, 0.5, 0.167) | −2.8796 | −2.1472 | −2.1466 | 4.4391 | 4.4407 | 4.6801 |
| (0.333, 0.5, −0.167) | −2.8840 | −2.1484 | −2.1478 | 4.4352 | 4.4368 | 4.6816 |
| (0.333, 0.5, 0) | −2.8823 | −2.1505 | −2.1499 | 4.4350 | 4.4366 | 4.6810 |
| (0.167, 0, −0.167) | −2.8380 | −2.2876 | −2.1734 | 4.4841 | 4.5746 | 4.6269 |
| (0.167, −0.167, −0.167) | −2.8464 | −2.2729 | −2.1752 | 4.4812 | 4.5488 | 4.6454 |
| (0.167, 0.167, −0.167) | −2.8464 | −2.2728 | −2.1753 | 4.4807 | 4.5498 | 4.6446 |
| (0.167, 0, 0) | −2.8378 | −2.2937 | −2.1755 | 4.4838 | 4.5720 | 4.6275 |
| (0.167, 0, −0.333) | −2.8426 | −2.2655 | −2.1757 | 4.4853 | 4.5777 | 4.6288 |
| (0.167, −0.167, −0.333) | −2.8502 | −2.2533 | −2.1763 | 4.4831 | 4.5523 | 4.6469 |
| (0.167, 0.167, −0.333) | −2.8502 | −2.2532 | −2.1764 | 4.4827 | 4.5532 | 4.6461 |
| (0.167, −0.167, 0) | −2.8458 | −2.2784 | −2.1774 | 4.4809 | 4.5479 | 4.6446 |
| (0.167, 0.167, 0) | −2.8458 | −2.2783 | −2.1775 | 4.4804 | 4.5489 | 4.6438 |
| (0.167, 0, 0.167) | −2.8404 | −2.2780 | −2.1798 | 4.4848 | 4.5724 | 4.6301 |
| (0.167, −0.167, 0.167) | −2.8475 | −2.2645 | −2.1803 | 4.4826 | 4.5505 | 4.6455 |
| (0.167, 0.167, 0.167) | −2.8474 | −2.2644 | −2.1804 | 4.4821 | 4.5514 | 4.6447 |
| (0.167, −0.167, 0.5) | −2.8553 | −2.2382 | −2.1809 | 4.4847 | 4.5549 | 4.6477 |
| (0.167, 0.167, 0.5) | −2.8553 | −2.2381 | −2.1810 | 4.4843 | 4.5558 | 4.6469 |
| (0.167, −0.333, −0.333) | −2.8686 | −2.2253 | −2.1816 | 4.4807 | 4.5144 | 4.6710 |
| (0.167, 0, 0.5) | −2.8495 | −2.2483 | −2.1817 | 4.4862 | 4.5781 | 4.6313 |
| (0.167, 0.333, −0.333) | −2.8687 | −2.2251 | −2.1818 | 4.4799 | 4.5155 | 4.6702 |
| (0.167, −0.167, 0.333) | −2.8521 | −2.2442 | −2.1825 | 4.4845 | 4.5540 | 4.6470 |
| (0.167, 0.167, 0.333) | −2.8520 | −2.2442 | −2.1826 | 4.4840 | 4.5549 | 4.6463 |
| (0.167, −0.333, 0.5) | −2.8697 | −2.2152 | −2.1826 | 4.4839 | 4.5188 | 4.6705 |
| (0.167, 0.333, 0.5) | −2.8698 | −2.2150 | −2.1828 | 4.4831 | 4.5198 | 4.6697 |
| (0.167, 0, 0.333) | −2.8461 | −2.2549 | −2.1831 | 4.4859 | 4.5755 | 4.6321 |
| (0.167, −0.333, −0.167) | −2.8679 | −2.2390 | −2.1838 | 4.4773 | 4.5102 | 4.6701 |
| (0.167, 0.333, −0.167) | −2.8678 | −2.2387 | −2.1840 | 4.4765 | 4.5113 | 4.6693 |
| (0.167, −0.333, 0.333) | −2.8671 | −2.2197 | −2.1847 | 4.4836 | 4.5189 | 4.6692 |
| (0.167, 0.333, 0.333) | −2.8671 | −2.2196 | −2.1848 | 4.4828 | 4.5200 | 4.6683 |
| (0.167, −0.333, 0) | −2.8671 | −2.2433 | −2.1863 | 4.4770 | 4.5101 | 4.6687 |
| (0.167, −0.333, 0.167) | −2.8663 | −2.2339 | −2.1863 | 4.4802 | 4.5145 | 4.6683 |
| (0.167, 0.333, 0.167) | −2.8662 | −2.2337 | −2.1864 | 4.4793 | 4.5157 | 4.6674 |
| (0.167, 0.333, 0) | −2.8671 | −2.2431 | −2.1865 | 4.4761 | 4.5113 | 4.6678 |
| (0.167, 0.5, 0.5) | −2.8820 | −2.1939 | −2.1933 | 4.4924 | 4.4938 | 4.6907 |
| (0, 0, 0) | −2.8403 | −2.3422 | −2.1942 | 4.5132 | 4.5556 | 4.6635 |
| (0, 0, 0.167) | −2.8418 | −2.3280 | −2.1961 | 4.5151 | 4.5564 | 4.6635 |
| (0.167, 0.5, 0.333) | −2.8817 | −2.1971 | −2.1965 | 4.4924 | 4.4938 | 4.6893 |
| (0, 0.167, 0) | −2.8485 | −2.3233 | −2.1972 | 4.5075 | 4.5468 | 4.6687 |
| (0.167, 0.5, −0.333) | −2.8867 | −2.1982 | −2.1976 | 4.4879 | 4.4893 | 4.6915 |
| (0, 0.167, 0.167) | −2.8496 | −2.3108 | −2.1984 | 4.5095 | 4.5479 | 4.6689 |
| (0, 0.167, −0.167) | −2.8496 | −2.3108 | −2.1984 | 4.5095 | 4.5479 | 4.6688 |
| (0, 0, 0.333) | −2.8474 | −2.2986 | −2.2017 | 4.5190 | 4.5580 | 4.6635 |
| (0, 0.167, 0.333) | −2.8539 | −2.2851 | −2.2022 | 4.5134 | 4.5500 | 4.6692 |
| (0, 0.167, −0.333) | −2.8540 | −2.2851 | −2.2022 | 4.5134 | 4.5500 | 4.6691 |
| (0.167, 0.5, 0.167) | −2.8865 | −2.2045 | −2.2039 | 4.4879 | 4.4893 | 4.6887 |
| (0.167, 0.5, −0.167) | −2.8913 | −2.2055 | −2.2049 | 4.4836 | 4.4849 | 4.6909 |
| (0, 0.167, 0.5) | −2.8594 | −2.2714 | −2.2054 | 4.5153 | 4.5511 | 4.6692 |
| (0, 0, 0.5) | −2.8540 | −2.2828 | −2.2061 | 4.5209 | 4.5587 | 4.6634 |
| (0.167, 0.5, 0) | −2.8913 | −2.2088 | −2.2082 | 4.4834 | 4.4849 | 4.6895 |
| (0, 0.333, 0.333) | −2.8699 | −2.2543 | −2.2077 | 4.5057 | 4.5299 | 4.6827 |
| (0, 0.333, 0.5) | −2.8720 | −2.2452 | −2.2078 | 4.5079 | 4.5318 | 4.6832 |
| (0, 0.333, −0.333) | −2.8700 | −2.2543 | −2.2078 | 4.5058 | 4.5299 | 4.6827 |
| (0, 0.333, 0.167) | −2.8696 | −2.2718 | −2.2089 | 4.5016 | 4.5264 | 4.6819 |
| (0, 0.333, −0.167) | −2.8697 | −2.2718 | −2.2089 | 4.5016 | 4.5264 | 4.6818 |
| (0, 0.333, 0) | −2.8701 | −2.2802 | −2.2097 | 4.4996 | 4.5247 | 4.6814 |
| (0, 0.5, 0.5) | −2.8818 | −2.2210 | −2.2204 | 4.5125 | 4.5135 | 4.7008 |
| (0, 0.5, 0.333) | −2.8853 | −2.2251 | −2.2245 | 4.5103 | 4.5113 | 4.7002 |
| (0, 0.5, 0) | −2.8955 | −2.2379 | −2.2373 | 4.5037 | 4.5048 | 4.6985 |
| (0, 0.5, 0.167) | −2.8919 | −2.2336 | −2.2330 | 4.5059 | 4.5070 | 4.6990 |

BoltzTraP2 returned −2.1018 eV for the valence band's top and 4.3787 eV for the conduction band's bottom. Their difference is a gap of 6.481 eV, against 6.458 eV in the run that relaxed the cell, which had rVV10 and other settings. A semilocal gap is too narrow, and a hybrid functional widens it by mixing in exact exchange. In separate runs in our DFT code, the dielectric-dependent hybrid of r²SCAN made this state's gap 4.164 eV wider than r²SCAN did, so for transport the two sides were moved that much further apart. That matters only for carriers that heat excites across it, and leaves the masses as they are.

A series can swing between its points, so 24 further k-points beside the edges were calculated and kept out of the fit:

| k | V1 calculated | V1 fitted | C1 calculated | C1 fitted |
| --- | --- | --- | --- | --- |
| (0.495, 0.007, 0.345) | −2.1053 | −2.1053 | 4.3799 | 4.3800 |
| (−0.474, −0.019, 0.342) | −2.1053 | −2.1054 | 4.3808 | 4.3809 |
| (−0.484, 0.047, 0.301) | −2.1062 | −2.1063 | 4.3809 | 4.3812 |
| (−0.432, −0.038, 0.274) | −2.1101 | −2.1102 | 4.3872 | 4.3877 |
| (0.495, 0.007, −0.488) | −2.1030 | −2.1030 | 4.3786 | 4.3787 |
| (−0.474, −0.019, −0.491) | −2.1037 | −2.1038 | 4.3797 | 4.3798 |
| (−0.484, 0.047, 0.468) | −2.1032 | −2.1033 | 4.3792 | 4.3794 |
| (−0.432, −0.038, 0.441) | −2.1076 | −2.1077 | 4.3855 | 4.3859 |
| (0.495, 0.174, 0.345) | −2.1047 | −2.1046 | 4.3817 | 4.3816 |
| (−0.474, 0.148, 0.342) | −2.1049 | −2.1050 | 4.3818 | 4.3822 |
| (−0.484, 0.214, 0.301) | −2.1056 | −2.1051 | 4.3833 | 4.3821 |
| (−0.432, 0.129, 0.274) | −2.1098 | −2.1100 | 4.3876 | 4.3881 |
| (0.495, 0.174, −0.488) | −2.1024 | −2.1024 | 4.3810 | 4.3808 |
| (−0.474, 0.148, −0.491) | −2.1033 | −2.1034 | 4.3813 | 4.3815 |
| (−0.484, 0.214, 0.468) | −2.1027 | −2.1022 | 4.3828 | 4.3815 |
| (−0.432, 0.129, 0.441) | −2.1072 | −2.1074 | 4.3864 | 4.3868 |
| (0.495, 0.174, −0.322) | −2.1051 | −2.1051 | 4.3818 | 4.3816 |
| (−0.474, 0.148, −0.325) | −2.1064 | −2.1066 | 4.3825 | 4.3827 |
| (−0.484, 0.214, −0.365) | −2.1046 | −2.1041 | 4.3833 | 4.3819 |
| (−0.432, 0.129, −0.392) | −2.1097 | −2.1099 | 4.3874 | 4.3877 |
| (0.495, 0.341, −0.488) | −2.1041 | −2.1043 | 4.3915 | 4.3919 |
| (−0.474, 0.315, −0.491) | −2.1041 | −2.1038 | 4.3899 | 4.3890 |
| (−0.484, 0.381, 0.468) | −2.1057 | −2.1071 | 4.3964 | 4.3999 |
| (−0.432, 0.295, 0.441) | −2.1078 | −2.1073 | 4.3932 | 4.3919 |

Over all the bands, weighted by how near each level is to its edge, the root mean square miss is 0.7 meV. The series overshoots the calculated edges by 1 meV at most.

### Valleys and band edges

A valley is a minimum of a band's distance from the gap. Minima with a barrier of under 15 meV between them count as one valley, which is placed at a point of symmetry if it holds one, and its depth is that of its lowest point. These lie within 0.3 eV of their edge. Copies are those that symmetry makes, less any that are joined in that way, and more copies or bands hold more carriers at the same energy.

| Carriers | k | Depth (eV) | Copies | Bands |
| --- | --- | --- | --- | --- |
| holes | (0.5, 0, 0.5) | 0.000 | 1 | 1 |
| holes | (0.5, 0.5, 0.5) | 0.011 | 1 | 1 |
| electrons | (0.5, 0, 0.5) | 0.000 | 1 | 1 |
| electrons | (0.5, 0.5, 0) | 0.031 | 1 | 1 |
| electrons | (−0.3, 0, −0.021) | 0.229 | 2 | 1 |
| electrons | (0.5, 0, 0) | 0.267 | 1 | 1 |

The highest valence band is 0.13 eV wide among the calculated points, and the lowest conduction band 0.14 eV.

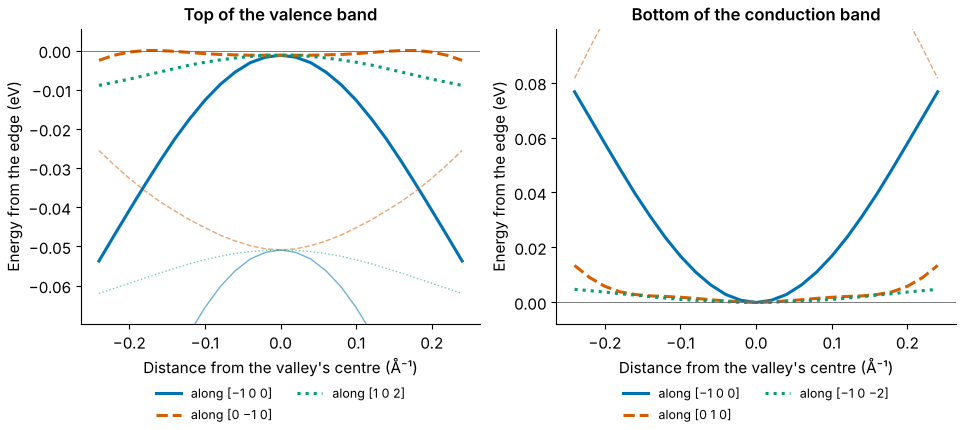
The interpolated bands of NaB4SbF16 (S59) near each edge, in r²SCAN, along the three principal axes of that side's conductivity. Thick lines are the band at the edge, and thin ones any of the next three that come into view. The two panels have their own scales.

The band at the holes' edge, in eV from that edge, through k = (0.5, 0, 0.5):

| Distance (Å⁻¹) | Along [−1 0 0] | Along [0 −1 0] | Along [1 0 2] |
| --- | --- | --- | --- |
| −0.24 | −0.0537 | −0.0025 | −0.0089 |
| −0.22 | −0.0472 | −0.0012 | −0.0081 |
| −0.20 | −0.0408 | −0.0004 | −0.0073 |
| −0.18 | −0.0345 | 0.0000 | −0.0064 |
| −0.16 | −0.0284 | 0.0000 | −0.0055 |
| −0.14 | −0.0226 | −0.0002 | −0.0046 |
| −0.12 | −0.0174 | −0.0005 | −0.0037 |
| −0.10 | −0.0127 | −0.0008 | −0.0030 |
| −0.08 | −0.0087 | −0.0010 | −0.0024 |
| −0.06 | −0.0055 | −0.0011 | −0.0019 |
| −0.04 | −0.0031 | −0.0012 | −0.0015 |
| −0.02 | −0.0017 | −0.0012 | −0.0012 |
| 0.00 | −0.0012 | −0.0012 | −0.0012 |
| 0.02 | −0.0017 | −0.0012 | −0.0012 |
| 0.04 | −0.0031 | −0.0012 | −0.0015 |
| 0.06 | −0.0055 | −0.0011 | −0.0019 |
| 0.08 | −0.0087 | −0.0010 | −0.0024 |
| 0.10 | −0.0127 | −0.0008 | −0.0030 |
| 0.12 | −0.0174 | −0.0005 | −0.0037 |
| 0.14 | −0.0226 | −0.0002 | −0.0046 |
| 0.16 | −0.0284 | 0.0000 | −0.0055 |
| 0.18 | −0.0345 | 0.0000 | −0.0064 |
| 0.20 | −0.0408 | −0.0004 | −0.0073 |
| 0.22 | −0.0472 | −0.0012 | −0.0081 |
| 0.24 | −0.0537 | −0.0025 | −0.0089 |

Its rise is its mean move away from the gap at ±0.04 Å⁻¹, and a parabola has m/mₑ = 3.81 eV Å² × k² over that rise. These masses are the fitted series' at this one point, and the next section's average over all the warm carriers. A rise that is smaller than the fit's miss of 0.7 meV gives only a rough one.

| Along | Rise (meV) | Mass (mₑ) |
| --- | --- | --- |
| [−1 0 0] | 1.90 | 3.2 |
| [0 −1 0] | 0.00 | flat |
| [1 0 2] | 0.30 | 20 |

The band at the electrons' edge, in eV from that edge, through k = (0.5, 0, 0.5):

| Distance (Å⁻¹) | Along [−1 0 0] | Along [0 1 0] | Along [−1 0 −2] |
| --- | --- | --- | --- |
| −0.24 | 0.0767 | 0.0134 | 0.0047 |
| −0.22 | 0.0673 | 0.0090 | 0.0042 |
| −0.20 | 0.0579 | 0.0058 | 0.0037 |
| −0.18 | 0.0486 | 0.0038 | 0.0031 |
| −0.16 | 0.0396 | 0.0028 | 0.0026 |
| −0.14 | 0.0313 | 0.0023 | 0.0020 |
| −0.12 | 0.0236 | 0.0021 | 0.0015 |
| −0.10 | 0.0168 | 0.0018 | 0.0010 |
| −0.08 | 0.0110 | 0.0014 | 0.0007 |
| −0.06 | 0.0063 | 0.0009 | 0.0004 |
| −0.04 | 0.0028 | 0.0005 | 0.0002 |
| −0.02 | 0.0007 | 0.0001 | 0.0000 |
| 0.00 | −0.0001 | −0.0001 | −0.0001 |
| 0.02 | 0.0007 | 0.0001 | 0.0000 |
| 0.04 | 0.0028 | 0.0005 | 0.0002 |
| 0.06 | 0.0063 | 0.0009 | 0.0004 |
| 0.08 | 0.0110 | 0.0014 | 0.0007 |
| 0.10 | 0.0168 | 0.0018 | 0.0010 |
| 0.12 | 0.0236 | 0.0021 | 0.0015 |
| 0.14 | 0.0313 | 0.0023 | 0.0020 |
| 0.16 | 0.0396 | 0.0028 | 0.0026 |
| 0.18 | 0.0486 | 0.0038 | 0.0031 |
| 0.20 | 0.0579 | 0.0058 | 0.0037 |
| 0.22 | 0.0673 | 0.0090 | 0.0042 |
| 0.24 | 0.0767 | 0.0134 | 0.0047 |

Its rises and masses are found in the same way. A rise that is smaller than the fit's miss gives only a rough mass.

| Along | Rise (meV) | Mass (mₑ) |
| --- | --- | --- |
| [−1 0 0] | 2.90 | 2.1 |
| [0 1 0] | 0.60 | 10 |
| [−1 0 −2] | 0.30 | 20 |

### Effective masses

The mass that counts for conduction averages over every valley and band that the carriers occupy. With one time τ between collisions, σ = ne²τ/m, so the calculated σ/τ and n give the tensor 1/m without any knowledge of τ.

For holes at 300 K, BoltzTraP2 returned these densities and conductivities, with σ/τ in 10¹⁶ S/(m s):

| Fermi level into the band (eV) | Holes per cm³ | xx | xy | xz | yy | yz | zz |
| --- | --- | --- | --- | --- | --- | --- | --- |
| −0.300 | 1.05×10¹⁶ | 0.0066 | 0.0000 | −0.0001 | 0.0011 | 0.0000 | 0.0002 |
| −0.280 | 2.28×10¹⁶ | 0.0144 | 0.0000 | −0.0001 | 0.0025 | 0.0000 | 0.0004 |
| −0.260 | 4.94×10¹⁶ | 0.0312 | 0.0000 | −0.0003 | 0.0054 | 0.0000 | 0.0008 |
| −0.240 | 1.07×10¹⁷ | 0.0677 | 0.0000 | −0.0007 | 0.0117 | 0.0000 | 0.0017 |
| −0.220 | 2.32×10¹⁷ | 0.1468 | 0.0000 | −0.0014 | 0.0253 | 0.0000 | 0.0037 |
| −0.200 | 5.03×10¹⁷ | 0.3182 | 0.0000 | −0.0031 | 0.0549 | 0.0000 | 0.0079 |
| −0.180 | 1.09×10¹⁸ | 0.6895 | −0.0001 | −0.0066 | 0.1189 | 0.0000 | 0.0172 |
| −0.160 | 2.36×10¹⁸ | 1.4937 | −0.0002 | −0.0144 | 0.2576 | 0.0000 | 0.0373 |
| −0.140 | 5.12×10¹⁸ | 3.2336 | −0.0004 | −0.0312 | 0.5577 | 0.0000 | 0.0807 |
| −0.120 | 1.11×10¹⁹ | 6.9894 | −0.0008 | −0.0675 | 1.2057 | 0.0001 | 0.1743 |
| −0.100 | 2.39×10¹⁹ | 15.0580 | −0.0016 | −0.1458 | 2.5989 | 0.0002 | 0.3748 |
| −0.080 | 5.12×10¹⁹ | 32.2153 | −0.0033 | −0.3136 | 5.5661 | 0.0003 | 0.7986 |

Between those rows, the 1.0×10¹⁷ holes per cm³ of a net doping of 10¹⁷ have this σ/τ, in the same unit:

```
    0.063230    -0.000007    -0.000610
   -0.000007     0.010903     0.000001
   -0.000610     0.000001     0.001580
```

Dividing by ne²/mₑ = 0.2818, also in that unit, gives 1/m in 1/mₑ:

```
    0.22438    -0.00002    -0.00216
   -0.00002     0.03869     0.00000
   -0.00216     0.00000     0.00561
```

Its principal masses are 4.5 along [1 0 0], 26 along [0 1 0] and over 30 along [1 0 2]. The conductivity mass of grains side by side is their harmonic mean, 11.2 mₑ. The Fermi level lies 0.242 eV from the edge, inside the gap, where one parabolic band of free electrons would hold 2.18×10¹⁵ per cm³. The density-of-states mass is therefore (1.00×10¹⁷/2.18×10¹⁵)^(2/3) = 12.8 mₑ.

With four different tenths of the k-points left out of the fit, though never the two at the edges, the conductivity mass is 11.25, 11.23, 11.17 and 11.22. Its largest change, 0.082 mₑ, is taken as the error from the sampling.

For electrons at 300 K, BoltzTraP2 returned these densities and conductivities, with σ/τ in 10¹⁶ S/(m s):

| Fermi level into the band (eV) | Electrons per cm³ | xx | xy | xz | yy | yz | zz |
| --- | --- | --- | --- | --- | --- | --- | --- |
| −0.290 | 1.02×10¹⁶ | 0.0084 | 0.0000 | −0.0001 | 0.0029 | 0.0000 | 0.0000 |
| −0.270 | 2.22×10¹⁶ | 0.0183 | 0.0000 | −0.0001 | 0.0062 | 0.0000 | 0.0001 |
| −0.250 | 4.80×10¹⁶ | 0.0396 | 0.0001 | −0.0003 | 0.0135 | 0.0000 | 0.0002 |
| −0.230 | 1.04×10¹⁷ | 0.0859 | 0.0001 | −0.0007 | 0.0292 | 0.0000 | 0.0005 |
| −0.210 | 2.26×10¹⁷ | 0.1862 | 0.0002 | −0.0015 | 0.0634 | 0.0000 | 0.0010 |
| −0.190 | 4.89×10¹⁷ | 0.4035 | 0.0005 | −0.0032 | 0.1373 | 0.0000 | 0.0021 |
| −0.170 | 1.06×10¹⁸ | 0.8743 | 0.0011 | −0.0069 | 0.2976 | 0.0000 | 0.0046 |
| −0.150 | 2.30×10¹⁸ | 1.8934 | 0.0024 | −0.0150 | 0.6447 | 0.0000 | 0.0100 |
| −0.130 | 4.97×10¹⁸ | 4.0955 | 0.0052 | −0.0325 | 1.3952 | 0.0000 | 0.0217 |
| −0.110 | 1.07×10¹⁹ | 8.8370 | 0.0112 | −0.0701 | 3.0139 | 0.0000 | 0.0467 |
| −0.090 | 2.31×10¹⁹ | 18.9678 | 0.0242 | −0.1507 | 6.4854 | 0.0001 | 0.1002 |
| −0.070 | 4.92×10¹⁹ | 40.2642 | 0.0518 | −0.3206 | 13.8410 | 0.0002 | 0.2124 |

Between those rows, the 1.0×10¹⁷ electrons per cm³ of a net doping of 10¹⁷ have this σ/τ, in the same unit:

```
    0.082522     0.000105    -0.000654
    0.000105     0.028080     0.000000
   -0.000654     0.000000     0.000437
```

Dividing by ne²/mₑ = 0.2818, also in that unit, gives 1/m in 1/mₑ:

```
    0.29285     0.00037    -0.00232
    0.00037     0.09965     0.00000
   -0.00232     0.00000     0.00155
```

Its principal masses are 3.4 along [1 0 0], 10 along [0 1 0] and over 30 along [1 0 2]. The conductivity mass of grains side by side is their harmonic mean, 7.61 mₑ. The Fermi level lies 0.231 eV from the edge, inside the gap, where one parabolic band of free electrons would hold 3.30×10¹⁵ per cm³. The density-of-states mass is therefore (1.00×10¹⁷/3.30×10¹⁵)^(2/3) = 9.72 mₑ.

With four different tenths of the k-points left out of the fit, though never the two at the edges, the conductivity mass is 7.734, 7.796, 7.595 and 7.711. Its largest change, 0.18 mₑ, is taken as the error from the sampling. BoltzTraP2's four fits and sums, for both carriers, took 20 s on 4 CPUs (AMD EPYC).

Hotter carriers reach further from the edge, where a band is no longer a parabola and other valleys begin:

| Carriers | T (K) | Lightest | Middle | Heaviest | Conductivity mass | Density-of-states mass |
| --- | --- | --- | --- | --- | --- | --- |
| holes | 300 | 4.46 | 25.8 | over 30 | 11.2 | 12.8 |
| holes | 600 | 6.49 | over 30 | over 30 | 15.9 | 10.1 |
| holes | 900 | 8.74 | over 30 | over 30 | 20.9 | 8.34 |
| electrons | 300 | 3.41 | 10.0 | over 30 | 7.61 | 9.72 |
| electrons | 600 | 5.87 | 11.3 | over 30 | 11.5 | 8.15 |
| electrons | 900 | 9.22 | 14.2 | over 30 | 16.7 | 7.33 |

### The undoped crystal

A band holds carriers as N = 2(m kT/2πħ²)^(3/2) levels at its edge would, with m the density-of-states mass above. Heat then excites nᵢ = √(N_c N_v) exp(−E_g/2kT) of each kind. The gap is 6.481 + 4.164 = 10.645 eV, with the correction from the dielectric-dependent hybrid of r²SCAN, and is kept at its value for atoms at rest. Hybrids differ in how much exact exchange they mix in, and so in the gap. In the calculation of this polymorph's optics, HSE06 widens it by 7.476 − 6.458 = 1.018 eV. That would multiply nᵢ at 300 K by exp((4.164 − 1.018) eV/2kT), which is about 2.7×10²⁶, and shows how uncertain nᵢ is.

| T (K) | N_c (per cm³) | N_v (per cm³) | E_g/2kT | nᵢ (per cm³) | Fermi level above the valence top (eV) |
| --- | --- | --- | --- | --- | --- |
| 300 | 7.61×10²⁰ | 1.15×10²¹ | 205.87 | 3.64×10⁻⁶⁹ | 5.328 |
| 600 | 1.65×10²¹ | 2.28×10²¹ | 102.94 | 3.83×10⁻²⁴ | 5.331 |
| 900 | 2.59×10²¹ | 3.14×10²¹ | 68.62 | 4.48×10⁻⁹ | 5.330 |

### Limits

A mass's error bar is its largest change when a tenth of the k-points is left out of the fit. That covers the sampling alone, and not the functional or the model. Two of the holes' bands meet within 0.1 eV of the edge. The series rounds such a crossing, which can move the mass by more than its error bar. Two of the electrons' bands meet within 0.1 eV of the edge. The series rounds such a crossing, which can move the mass by more than its error bar. Spin–orbit coupling is left out of S59, though heavy elements make up much of a band edge in the run that relaxed the cell, so that side's mass is uncertain. No Boltzmann mobility is given for holes. The holes' conductivity mass is over 3 electron masses, so they would go only about an atomic spacing between collisions, and band transport doesn't describe them. No Boltzmann mobility is given for electrons. The electrons' conductivity mass is over 3 electron masses, so they would go only about an atomic spacing between collisions, and band transport doesn't describe them. Whether the crystal can be doped is a question for its defects.

## Thermoelectric transport in NaB4SbF16 (S59)

The bands are VASP's, in r²SCAN, with a Hubbard U where the polymorph has one.

The values are those of state S59, which stands for the polymorph. The bands, and any rates of scattering, are those of the calculation of the carriers.

### From the bands alone

The Seebeck coefficient S is the mean entropy that a carrier takes with it, over its charge. It depends on how the time between collisions changes with energy, and not on its size, so with few carriers, all of one kind, the bands nearly settle it. Rigid bands are filled to each doping. Two simple models show how much it hangs on the scattering: one time for all carriers, and a rate in proportion to the density of states, as sound waves give. σ/τ is the conductivity for each second of that one time. A mean S is tr(σS)/tr σ, in which each direction counts by its conductivity, so off-diagonal terms can put it outside the three entries shown. The second model's rate can turn the sign of S, which is that model's doing and no prediction. Where heat excites about as many carriers as the doping gives, electrons and holes cancel in S, which then hangs on the gap and on the ratio of their times.

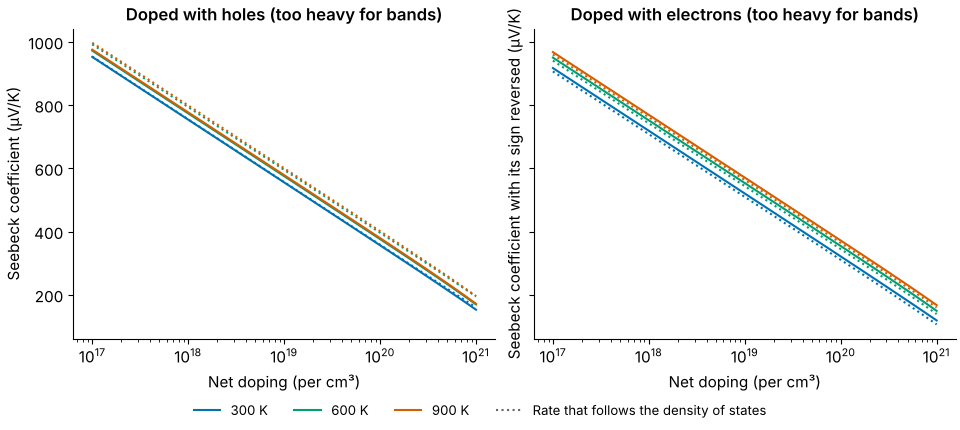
The Seebeck coefficient of NaB4SbF16 (S59) from its bands alone, for grains side by side. Solid lines give every carrier the same time between collisions, and dotted ones a rate of scattering in proportion to the density of states. Where the carriers are too heavy for bands, the values are only formal.

With holes, which are too heavy for band transport, so that these are formal values, BoltzTraP2's sums give the following, with S in μV/K:

| T (K) | Net doping per cm³ | Fermi level into the band (eV) | S xx | S yy | S zz | Mean S | Mean S in the second model | σ/τ (S/(m s)) |
| --- | --- | --- | --- | --- | --- | --- | --- | --- |
| 300 | 10¹⁷ | −0.242 | +950 | +964 | +942 | +952 | +953 | 2.52×10¹⁴ |
| 300 | 3×10¹⁷ | −0.213 | +856 | +869 | +847 | +858 | +859 | 7.57×10¹⁴ |
| 300 | 10¹⁸ | −0.182 | +752 | +766 | +744 | +754 | +755 | 2.52×10¹⁵ |
| 300 | 3×10¹⁸ | −0.154 | +657 | +671 | +649 | +659 | +660 | 7.57×10¹⁵ |
| 300 | 10¹⁹ | −0.123 | +553 | +567 | +545 | +555 | +556 | 2.52×10¹⁶ |
| 300 | 3×10¹⁹ | −0.094 | +459 | +472 | +451 | +461 | +462 | 7.55×10¹⁶ |
| 300 | 10²⁰ | −0.062 | +354 | +368 | +348 | +356 | +358 | 2.50×10¹⁷ |
| 300 | 3×10²⁰ | −0.032 | +258 | +273 | +257 | +261 | +263 | 7.38×10¹⁷ |
| 300 | 10²¹ | +0.007 | +150 | +166 | +165 | +153 | +160 | 2.30×10¹⁸ |
| 600 | 10¹⁷ | −0.519 | +968 | +989 | +1002 | +972 | +992 | 1.78×10¹⁴ |
| 600 | 3×10¹⁷ | −0.462 | +873 | +894 | +908 | +877 | +897 | 5.33×10¹⁴ |
| 600 | 10¹⁸ | −0.400 | +769 | +790 | +804 | +774 | +794 | 1.78×10¹⁵ |
| 600 | 3×10¹⁸ | −0.343 | +675 | +696 | +709 | +679 | +699 | 5.33×10¹⁵ |
| 600 | 10¹⁹ | −0.281 | +571 | +592 | +606 | +575 | +595 | 1.77×10¹⁶ |
| 600 | 3×10¹⁹ | −0.224 | +476 | +497 | +511 | +480 | +500 | 5.31×10¹⁶ |
| 600 | 10²⁰ | −0.161 | +372 | +393 | +407 | +376 | +396 | 1.76×10¹⁷ |
| 600 | 3×10²⁰ | −0.101 | +275 | +297 | +312 | +280 | +301 | 5.18×10¹⁷ |
| 600 | 10²¹ | −0.031 | +164 | +188 | +208 | +169 | +194 | 1.60×10¹⁸ |
| 900 | 10¹⁷ | −0.803 | +971 | +990 | +1007 | +975 | +997 | 1.35×10¹⁴ |
| 900 | 3×10¹⁷ | −0.718 | +876 | +895 | +913 | +881 | +902 | 4.04×10¹⁴ |
| 900 | 10¹⁸ | −0.624 | +773 | +791 | +809 | +777 | +799 | 1.35×10¹⁵ |
| 900 | 3×10¹⁸ | −0.539 | +678 | +697 | +714 | +682 | +704 | 4.04×10¹⁵ |
| 900 | 10¹⁹ | −0.446 | +574 | +593 | +610 | +578 | +600 | 1.34×10¹⁶ |
| 900 | 3×10¹⁹ | −0.360 | +479 | +498 | +516 | +484 | +505 | 4.03×10¹⁶ |
| 900 | 10²⁰ | −0.266 | +375 | +394 | +412 | +379 | +401 | 1.33×10¹⁷ |
| 900 | 3×10²⁰ | −0.178 | +278 | +297 | +316 | +282 | +305 | 3.92×10¹⁷ |
| 900 | 10²¹ | −0.074 | +166 | +187 | +207 | +171 | +196 | 1.21×10¹⁸ |

With four different tenths of the k-points left out of the fit, the mean S at 300 K and 10¹⁹ holes per cm³ is +556.2, +556.3, +555.2 and +555.4.

With electrons, which are too heavy for band transport, so that these are formal values, BoltzTraP2's sums give the following, with S in μV/K:

| T (K) | Net doping per cm³ | Fermi level into the band (eV) | S xx | S yy | S zz | Mean S | Mean S in the second model | σ/τ (S/(m s)) |
| --- | --- | --- | --- | --- | --- | --- | --- | --- |
| 300 | 10¹⁷ | −0.231 | −904 | −954 | −922 | −917 | −906 | 3.70×10¹⁴ |
| 300 | 3×10¹⁷ | −0.203 | −810 | −859 | −827 | −822 | −812 | 1.11×10¹⁵ |
| 300 | 10¹⁸ | −0.172 | −706 | −755 | −723 | −719 | −708 | 3.70×10¹⁵ |
| 300 | 3×10¹⁸ | −0.143 | −611 | −661 | −629 | −624 | −613 | 1.11×10¹⁶ |
| 300 | 10¹⁹ | −0.112 | −508 | −557 | −525 | −520 | −509 | 3.70×10¹⁶ |
| 300 | 3×10¹⁹ | −0.083 | −413 | −462 | −431 | −425 | −415 | 1.11×10¹⁷ |
| 300 | 10²⁰ | −0.051 | −308 | −359 | −329 | −321 | −310 | 3.66×10¹⁷ |
| 300 | 3×10²⁰ | −0.019 | −211 | −264 | −239 | −226 | −215 | 1.07×10¹⁸ |
| 300 | 10²¹ | +0.025 | −100 | −160 | −148 | −119 | −106 | 3.21×10¹⁸ |
| 600 | 10¹⁷ | −0.502 | −932 | −984 | −972 | −950 | −940 | 2.44×10¹⁴ |
| 600 | 3×10¹⁷ | −0.445 | −838 | −889 | −878 | −855 | −846 | 7.33×10¹⁴ |
| 600 | 10¹⁸ | −0.383 | −734 | −785 | −774 | −752 | −742 | 2.44×10¹⁵ |
| 600 | 3×10¹⁸ | −0.326 | −639 | −691 | −679 | −657 | −647 | 7.33×10¹⁵ |
| 600 | 10¹⁹ | −0.264 | −535 | −587 | −575 | −553 | −544 | 2.44×10¹⁶ |
| 600 | 3×10¹⁹ | −0.207 | −441 | −492 | −481 | −458 | −449 | 7.30×10¹⁶ |
| 600 | 10²⁰ | −0.144 | −336 | −388 | −377 | −354 | −344 | 2.41×10¹⁷ |
| 600 | 3×10²⁰ | −0.084 | −239 | −292 | −282 | −258 | −248 | 7.02×10¹⁷ |
| 600 | 10²¹ | −0.011 | −128 | −182 | −175 | −149 | −139 | 2.09×10¹⁸ |
| 900 | 10¹⁷ | −0.788 | −951 | −993 | −984 | −968 | −960 | 1.69×10¹⁴ |
| 900 | 3×10¹⁷ | −0.703 | −856 | −898 | −889 | −873 | −865 | 5.06×10¹⁴ |
| 900 | 10¹⁸ | −0.609 | −753 | −794 | −785 | −769 | −761 | 1.69×10¹⁵ |
| 900 | 3×10¹⁸ | −0.524 | −658 | −699 | −690 | −674 | −667 | 5.06×10¹⁵ |
| 900 | 10¹⁹ | −0.431 | −554 | −596 | −587 | −571 | −563 | 1.68×10¹⁶ |
| 900 | 3×10¹⁹ | −0.345 | −459 | −501 | −492 | −476 | −468 | 5.04×10¹⁶ |
| 900 | 10²⁰ | −0.251 | −355 | −397 | −388 | −372 | −364 | 1.66×10¹⁷ |
| 900 | 3×10²⁰ | −0.163 | −259 | −300 | −292 | −276 | −268 | 4.85×10¹⁷ |
| 900 | 10²¹ | −0.059 | −149 | −192 | −183 | −167 | −159 | 1.45×10¹⁸ |

With four different tenths of the k-points left out of the fit, the mean S at 300 K and 10¹⁹ electrons per cm³ is −521.6, −522.4, −519.8 and −520.3.

### Limits

The error bar on a Seebeck coefficient from the bands alone is its largest change when a tenth of the k-points is left out of the fit. That covers the sampling alone, and not the functional or the model. Two of the holes' bands meet within 0.1 eV of the edge. The series rounds such a crossing, which can move the mass by more than its error bar. Two of the electrons' bands meet within 0.1 eV of the edge. The series rounds such a crossing, which can move the mass by more than its error bar. Spin–orbit coupling is left out of S59, though heavy elements make up much of a band edge in the run that relaxed the cell, so that side's mass is uncertain. No power factor is given for holes. The holes' conductivity mass is over 3 electron masses, so they would go only about an atomic spacing between collisions, and band transport doesn't describe them. No power factor is given for electrons. The electrons' conductivity mass is over 3 electron masses, so they would go only about an atomic spacing between collisions, and band transport doesn't describe them. The holes are so heavy that they may hop, and the Seebeck coefficient of a band then doesn't apply. The electrons are so heavy that they may hop, and the Seebeck coefficient of a band then doesn't apply. The bands are taken as rigid, and as they are at 0 K. Whether the crystal can be doped so far, or survives these temperatures, isn't decided here.
